# Simulated properties of Na4MnSiPt2Pb4CSeF36, polymorph S74

The nominal charges in Na4MnSiPt2Pb4CSeF36 are Na +1, Mn +4, Si +4, Pt +4, Pb +2, C +4, Se +4 and F -1. A structure search gave the polymorphs and their orderings their names. “The learned potential” is the interatomic potential of that search. Our DFT code, like VASP, is a plane-wave DFT code. r²SCAN+EpsX is a hybrid whose share of exact exchange is set by the crystal's calculated ε∞. These logs supplement a report on the compound, whose other calculations supply the inputs that aren't derived here.

S74, an ordered state, as relaxed in r²SCAN+rVV10 with no U, in fractional coordinates:
P1; a 9.130, b 9.328, c 9.779, α 107.5, β 111.4, γ 98.8
Na 0.935 0.628 0.462
Na 0.042 0.707 0.164
Na 0.535 0.466 0.407
Na 0.270 0.797 0.938
Mn 0.312 0.736 0.597
Si 0.856 0.597 0.749
Pt 0.710 0.837 0.287
Pt 0.248 0.099 0.226
Pb 0.610 0.133 0.616
Pb 0.033 0.269 0.505
Pb 0.700 0.921 0.950
Pb 0.033 0.027 0.758
C 0.245 0.452 0.030
Se 0.711 0.350 0.109
F 0.267 0.067 0.027
F 0.709 0.315 0.913
F 0.167 0.542 0.513
F 0.455 0.934 0.693
F 0.366 0.388 0.060
F 0.782 0.025 0.789
F 0.228 0.125 0.422
F 0.750 0.372 0.321
F 0.981 0.523 0.671
F 0.602 0.895 0.425
F 0.813 0.777 0.145
F 0.728 0.672 0.821
F 0.002 0.776 0.853
F 0.513 0.800 0.101
F 0.487 0.177 0.347
F 0.645 0.625 0.278
F 0.247 0.880 0.180
F 0.898 0.524 0.204
F 0.780 0.048 0.291
F 0.781 0.655 0.595
F 0.266 0.565 0.162
F 0.103 0.342 0.973
F 0.413 0.714 0.786
F 0.175 0.815 0.681
F 0.446 0.659 0.525
F 0.201 0.768 0.422
F 0.009 0.025 0.106
F 0.859 0.251 0.137
F 0.257 0.318 0.274
F 0.567 0.151 0.026
F 0.244 0.514 0.923
F 0.190 0.208 0.705
F 0.705 0.423 0.639
F 0.917 0.874 0.468
F 0.937 0.547 0.904
F 0.869 0.176 0.620
Na has 6 to 8 F at 2.20–2.60 Å; Mn has 6 F at 1.76–1.86 Å; Si has 6 F at 1.66–1.71 Å; Pt has 6 F at 1.92–1.96 Å; Pb has 6 or 7 F at 2.25–2.78 Å (uncounted ones from 2.86); Se has 5 F at 1.74–1.91 Å; C has 4 F at 1.32–1.33 Å.
By those neighbours, the Na polyhedra share corners and faces with one another and form chains; no two Mn share an anion; no two Si share an anion; no two Pt share an anion; the Pb polyhedra share corners and edges with one another and form isolated groups; no two Se share an anion; no two C share an anion. All the bonds between cations and anions together form a three-dimensional network.

A calculation below may use another cell or other axes, or relax the structure again.

## Magnetism of Na4MnSiPt2Pb4CSeF36, polymorph S74

These runs look for the magnetic ground state. They fix a Hubbard U, try several fillings of the open shells, and go on to compare spin orders where there are any to compare.

Starting structure, polymorph S74, as r²SCAN+rVV10 relaxed it
atoms  volume (Å³ an atom)
50     14.127

Our DFT code, linear response in r²SCAN+U, polymorph S74, in a first state, with U in = Mn 4.0 eV, Pt 4.0 eV, cell repeated 1×1×1
Crystal: 50 atoms, lattice volume = 706.337 Å³
Mn (atom 42 and its equivalents): n₀ = 4.7078, χ₀ = -0.2720 eV⁻¹, χ = -0.1088 eV⁻¹, U = 5.515 eV
Pt (atom 44 and its equivalents): n₀ = 7.6392, χ₀ = -0.1861 eV⁻¹, χ = -0.1147 eV⁻¹, U = 3.345 eV
Pt (atom 45 and its equivalents): n₀ = 7.6485, χ₀ = -0.1876 eV⁻¹, χ = -0.1154 eV⁻¹, U = 3.334 eV

Our DFT code, linear response in r²SCAN+U, polymorph S74, in the lowest state of the search below, with U in = Mn 5.51 eV, Pt 3.34 eV, cell repeated 1×1×1
Crystal: 50 atoms, lattice volume = 706.337 Å³
Mn (atom 42 and its equivalents): n₀ = 4.6755, χ₀ = -0.2570 eV⁻¹, χ = -0.1057 eV⁻¹, U = 5.570 eV
Pt (atom 44 and its equivalents): n₀ = 7.6422, χ₀ = -0.1866 eV⁻¹, χ = -0.1152 eV⁻¹, U = 3.322 eV
Pt (atom 45 and its equivalents): n₀ = 7.6515, χ₀ = -0.1881 eV⁻¹, χ = -0.1159 eV⁻¹, U = 3.310 eV

U by element, polymorph S74. The U used comes from the state before the last search, as the mean over that element's sites, and the last column is how far it moves when recalculated in that search's lowest state
element  U used (eV)  from             change (eV)
Mn       5.51         linear response  0.06
Pt       3.34         linear response  -0.02

Occupation-matrix control in r²SCAN+U, polymorph S74, Mn with 3 electrons: 12 of 12 starts converged, and the lowest 10 end within 1 meV an ion of each other
above lowest (eV an ion)  gap (eV)  moments (μB)
0.0000                    2.61      Mn +2.62 Pt -0.00,+0.00

Occupation-matrix control in r²SCAN+U, polymorph S74, Pt with 6 electrons: 9 of 9 starts converged, and the lowest 9 end within 1 meV an ion of each other
above lowest (eV an ion)  gap (eV)  moments (μB)
0.0000                    2.61      Mn +2.62 Pt -0.00,-0.00

U-ramping in r²SCAN+U, polymorph S74
share of U  E (eV)         gap (eV)
0           -118152.29348  2.666
0.1         -118151.58765  2.702
0.2         -118150.88552  2.728
0.4         -118149.49263  2.754
0.6         -118148.11543  2.742
0.8         -118146.75459  2.694
1           -118145.41096  2.615

The routes to the ground state at that U, polymorph S74. Each is named for its start, which the run is free to leave. The fillings tried have the nominal charge's count of electrons, or one within an electron of it. Where none of them beat the state that the search began with, an element's lowest filling is that state's
route                          E (eV)         gap (eV)  moments (μB)
lowest of all                  -118145.41096  2.612     Mn +2.62 Pt -0.00,+0.00
each element's lowest filling  -118145.41096  2.614     Mn +2.62 Pt -0.00,+0.00
Our code's search              -118145.41096  2.612     Mn +2.62 Pt -0.00,+0.00
U-ramping                      -118145.41096  2.615     Mn +2.62 Pt -0.00,+0.00

The state that goes on, after relaxation of the cell and atoms in r²SCAN+U+D4, polymorph S74
state      atoms  volume (Å³ an atom)  space group  E (eV)         gap (eV)  moments (μB)
filling 1  50     14.492               P1           -118147.81759  2.467     Mn +2.67 Pt -0.00,+0.00

The primitive cell to which the supercells and wavevectors below refer, and its spins, polymorph S74
a =   9.2417   0.0449   0.0117  (Å; length 9.242)
b =  -1.5269   9.2752  -0.0134  (Å; length 9.400)
c =  -3.6071  -3.5756   8.4463  (Å; length 9.856)
element  fractional position   moment (μB)
Mn       0.3124 0.7375 0.5985  +2.67

Collinear spin orders in r²SCAN+U, polymorph S74: the lowest 7 of 7, each against parallel spins in its own supercell (rows of the matrix on the primitive cell)
supercell    spins  above parallel (meV a primitive cell)  gap (eV)
100/020/001  ud     -0.004                                 2.49
100/011/002  ud     -0.004                                 2.48
101/011/002  ud     -0.000                                 2.47
110/020/001  ud     0.000                                  2.47
100/010/002  ud     0.001                                  2.47
101/010/002  ud     0.001                                  2.48
200/010/001  ud     0.001                                  2.48

The order that is called the lowest from here on, polymorph S74
uu in 100/010/002
It lies 0.004 meV a primitive cell above ud in 100/020/001, and is taken because a near-tie goes to the earlier supercell in a fixed list, and to parallel spins.

Heisenberg fit, E = −Σ J s·s′ over pairs of unit spins within 14.79 Å, polymorph S74: 7 orders, rms energy 0.002 meV, rms miss of an order that is left out 0.003 meV
pair   distance (Å)  pairs a cell  J (meV)         error (meV)
Mn–Mn  9.24–9.24     1             not determined
Mn–Mn  9.40–9.40     1             not determined
Mn–Mn  9.86–9.86     1             not determined
Mn–Mn  10.76–10.76   1             not determined
Mn–Mn  11.01–11.01   1             not determined
Mn–Mn  11.40–11.40   1             not determined
Mn–Mn  12.10–12.10   1             not determined
Mn–Mn  14.18–14.18   1             not determined

Our DFT code, HSE06, polymorph S74, the lowest order, run in supercell 100/010/002
Crystal: 100 atoms, lattice volume = 1449.198 Å³
Magnetization: 6.0000 μB (422.0000 up, 416.0000 down)
Absolute magnetization: 6.7413 μB (∫|ρ↑−ρ↓|, with the PAW one-centre terms)
E sigma→0 (E₀):  -235994.259098 eV

Our DFT code, HSE06, polymorph S74, a rival (ud in 100/010/002), run in supercell 100/010/002
Crystal: 100 atoms, lattice volume = 1449.198 Å³
Magnetization: 0.0000 μB (419.0000 up, 419.0000 down)
Absolute magnetization: 6.7416 μB (∫|ρ↑−ρ↓|, with the PAW one-centre terms)
E sigma→0 (E₀):  -235994.259098 eV

That rival above the lowest order, polymorph S74. It is the closest among the orders that fit one supercell with the lowest, kept their moments before the hybrid and differ from it in the fitted pairs' alignments. The hybrid's difference is rounded to a hundredth of a meV
functional  meV a primitive cell
r²SCAN+U    0.001
HSE06       -0.000
other orders that lie below that rival in r²SCAN+U and weren't run in HSE06: 4, the nearest within 0.000 meV of the lowest

No Monte Carlo for polymorph S74, as the fit doesn't determine the couplings: the orders' rms energy is under a tenth of a meV
range of the orders' energies, a spin, over k_B (K): 0.0688

The lowest order after its own relaxation in r²SCAN+U+D4, polymorph S74. A supercell has its own k-mesh, so this energy doesn't compare with the primitive cell's
state         atoms  volume (Å³ an atom)  space group  E (eV)       gap (eV)  moments (μB)
lowest order  100    14.492               P1           -236295.635  2.473     Mn +2.67,+2.67 Pt -0.00,+0.00,-0.00,+0.00



Our DFT code, the lowest of the runs with spin–orbit coupling, polymorph S74. Fully relativistic potentials give this energy a zero of its own.
r²SCAN+U gives a shell that isn't half full too little orbital moment, in an f shell by several times, so its orbital and total moments here are unreliable
Magnetization: |M| = 5.9974 μB,  M = (+2.2992, +5.1406, -2.0630) μB
E sigma→0 (E₀):  -235909.348421 eV
--- Hubbard shell moments (per corrected site; Tr N in electrons; μ in μ_B) ---
  shell 0 (Mn): Tr N=4.6709  μ_S=(+1.1731, +2.6221, -1.0531)  μ_L=(-0.0070, -0.0151, +0.0065)  μ=(+1.1661, +2.6070, -1.0467)
  shell 1 (Pt): Tr N=7.6044  μ_S=(+0.0000, -0.0001, +0.0001)  μ_L=(+0.0001, +0.0000, +0.0001)  μ=(+0.0001, -0.0000, +0.0001)
  shell 2 (Pt): Tr N=7.6116  μ_S=(+0.0001, +0.0002, -0.0001)  μ_L=(+0.0000, +0.0001, -0.0001)  μ=(+0.0002, +0.0003, -0.0002)
  shell 3 (Mn): Tr N=4.6709  μ_S=(+1.1731, +2.6221, -1.0531)  μ_L=(-0.0070, -0.0151, +0.0065)  μ=(+1.1661, +2.6070, -1.0467)
  shell 4 (Pt): Tr N=7.6044  μ_S=(+0.0000, -0.0001, +0.0001)  μ_L=(+0.0001, +0.0000, +0.0001)  μ=(+0.0001, -0.0000, +0.0001)
  (the other shells' lines are left out)

Our DFT code, high-frequency dielectric tensor by linear response in HSE06, polymorph S74, and the hybrid's share of exact exchange
  2.333    0.033   -0.009
  0.033    2.360   -0.011
 -0.009   -0.011    2.437
3 / trace = 3 / 7.130 = 0.421

On the structure relaxed in r2SCAN+EpsX+D4, polymorph S74 (100 atoms, P1, 14.307 Å³ an atom). The gaps are between the points of a coarse k-mesh, and so are upper limits
method and order              E (eV)         gap (eV)  net moment (μB)  moments (μB)
r2SCAN+EpsX+D4, lowest order  -236186.46203  6.943     6.0              Mn +2.53,+2.53 Pt -0.00,+0.00,-0.00,+0.00
HSE06+D4, lowest order        -236003.85351  4.269     6.0              Mn +2.44,+2.44 Pt -0.00,+0.00,-0.00,+0.00

The lowest order's own cell after that relaxation, and its moments over 0.3 μB, polymorph S74
a =   9.1412   0.0311  -0.0021  (Å; length 9.141)
b =  -1.5243   9.3086  -0.0166  (Å; length 9.433)
c =   0.4670   2.1654  16.8003  (Å; length 16.946)
element  fractional position   moment (μB)
Mn       0.0112 0.4373 0.2992  +2.53
Mn       0.5111 0.9373 0.7992  +2.53

### Limits

An order is the lowest only among the collinear ones that were tried, and on the one state of the open shells that they started from. Any temperature is for classical spins with fitted couplings. For an open f shell that isn't half filled, those leave out the shell's large anisotropy, and the temperature is no prediction.

## Thermal expansion and heat capacity of polymorph S74

The phonons here are calculated in the learned interatomic potential that was used for the structure search.

A harmonic crystal doesn't expand. A real one does because its frequencies change with strain, so that straining it can lower the phonons' free energy at the cost of some elastic energy. Two routes are taken. The first expands to first order about the static structure, which gives every direction. The second finds the least of the free energy over several volumes, which also gives the bulk modulus against temperature, but it keeps the static shape of the cell at each volume. Neither includes the change of frequency that the phonons' own amplitudes bring.

### Polymorph S74

The structure (P1, 50 atoms) was taken from DFT and relaxed again in the learned potential, since phonons need a structure at rest in the forces that are used. Its volume went from 14.127 to 14.477 Å³ per atom, a change of 2.5%, and the furthest that an atom moved within the cell was 0.245 Å. The conventional cell is then a = 9.260, b = 9.402 and c = 9.833 Å, with α = 107.1°, β = 111.5° and γ = 99.6°.

The force constants come from moving each of the 50 atoms of the primitive cell by ±0.02 Å along three axes, in a supercell of 2800 atoms whose shortest repeat is 37.0 Å. On a mesh of 8×6×6 wave vectors, which avoids Γ, the frequencies reach 39.02 THz and average 9.16 THz. As interpolated, the lowest is imaginary, at 0.17i THz, and the 0.01% of the modes that are imaginary or under 0.1 THz are left out of every sum.



The mesh's modes are spread as follows, per atom of the crystal. Each mode is divided among the elements by their shares of its kinetic energy.

| Frequency (THz) | All | C | F | Na | Si | Mn | Se | Pt | Pb |
| --- | --- | --- | --- | --- | --- | --- | --- | --- | --- |
| 0.00 to 1.30 | 0.1542 | 0.0012 | 0.0587 | 0.0051 | 0.0008 | 0.0020 | 0.0054 | 0.0235 | 0.0575 |
| 1.30 to 2.60 | 0.4235 | 0.0048 | 0.2301 | 0.0190 | 0.0032 | 0.0089 | 0.0145 | 0.0369 | 0.1061 |
| 2.60 to 3.90 | 0.3825 | 0.0020 | 0.2531 | 0.0325 | 0.0048 | 0.0063 | 0.0078 | 0.0161 | 0.0599 |
| 3.90 to 5.20 | 0.1572 | 0.0002 | 0.0826 | 0.0613 | 0.0015 | 0.0014 | 0.0010 | 0.0019 | 0.0074 |
| 5.20 to 6.50 | 0.2139 | 0.0000 | 0.1397 | 0.0671 | 0.0007 | 0.0005 | 0.0009 | 0.0018 | 0.0030 |
| 6.50 to 7.81 | 0.2908 | 0.0000 | 0.2463 | 0.0373 | 0.0003 | 0.0004 | 0.0011 | 0.0038 | 0.0015 |
| 7.81 to 9.11 | 0.2833 | 0.0000 | 0.2574 | 0.0103 | 0.0003 | 0.0013 | 0.0006 | 0.0113 | 0.0021 |
| 9.11 to 10.41 | 0.1342 | 0.0000 | 0.1128 | 0.0051 | 0.0001 | 0.0092 | 0.0039 | 0.0018 | 0.0012 |
| 10.41 to 11.71 | 0.0403 | 0.0000 | 0.0344 | 0.0002 | 0.0000 | 0.0024 | 0.0026 | 0.0001 | 0.0006 |
| 11.71 to 13.01 | 0.1000 | 0.0000 | 0.0948 | 0.0006 | 0.0002 | 0.0001 | 0.0043 | 0.0000 | 0.0001 |
| 13.01 to 14.31 | 0.0833 | 0.0000 | 0.0751 | 0.0002 | 0.0018 | 0.0005 | 0.0055 | 0.0001 | 0.0001 |
| 14.31 to 15.61 | 0.1567 | 0.0000 | 0.1368 | 0.0006 | 0.0090 | 0.0018 | 0.0076 | 0.0006 | 0.0002 |
| 15.61 to 16.91 | 0.0200 | 0.0000 | 0.0196 | 0.0000 | 0.0000 | 0.0000 | 0.0002 | 0.0001 | 0.0000 |
| 16.91 to 18.21 | 0.1997 | 0.0001 | 0.1762 | 0.0002 | 0.0004 | 0.0046 | 0.0005 | 0.0177 | 0.0001 |
| 18.21 to 19.51 | 0.1403 | 0.0046 | 0.1244 | 0.0001 | 0.0005 | 0.0068 | 0.0002 | 0.0035 | 0.0001 |
| 19.51 to 20.81 | 0.0600 | 0.0000 | 0.0455 | 0.0001 | 0.0007 | 0.0131 | 0.0001 | 0.0004 | 0.0000 |
| 20.81 to 22.11 | 0.0400 | 0.0000 | 0.0238 | 0.0000 | 0.0117 | 0.0005 | 0.0038 | 0.0001 | 0.0000 |
| 22.11 to 23.42 | 0.0200 | 0.0000 | 0.0077 | 0.0000 | 0.0120 | 0.0002 | 0.0000 | 0.0000 | 0.0000 |
| 23.42 to 24.72 | 0.0200 | 0.0000 | 0.0080 | 0.0000 | 0.0118 | 0.0001 | 0.0000 | 0.0000 | 0.0000 |
| 27.32 to 28.62 | 0.0200 | 0.0000 | 0.0200 | 0.0000 | 0.0000 | 0.0000 | 0.0000 | 0.0000 | 0.0000 |
| 37.73 to 39.03 | 0.0600 | 0.0470 | 0.0129 | 0.0000 | 0.0000 | 0.0000 | 0.0000 | 0.0000 | 0.0000 |

#### Heat capacity and entropy

With x = hν/kT, a mode adds k·x²eˣ/(eˣ − 1)² to the heat capacity, k[x/(eˣ − 1) − ln(1 − e⁻ˣ)] to the entropy, and hν/2 + kT ln(1 − e⁻ˣ) to the free energy. These are averaged over the mesh, and given per atom. The mean square frequency is 140.21 THz², which corresponds to a Debye temperature of (h/k)·√(5⟨ν²⟩/3) = 734 K.

| T (K) | Free energy (meV) | Energy (meV) | Entropy (k) | Cv (k) | Cv (J/(g K)) |
| --- | --- | --- | --- | --- | --- |
| 0 | 56.80 | 56.80 | 0.0000 | 0.0000 | 0.0000 |
| 30 | 56.62 | 57.18 | 0.2158 | 0.3996 | 0.0766 |
| 40 | 56.37 | 57.60 | 0.3552 | 0.5748 | 0.1102 |
| 50 | 56.00 | 58.16 | 0.5006 | 0.7310 | 0.1401 |
| 75 | 54.53 | 60.11 | 0.8625 | 1.0657 | 0.2043 |
| 100 | 52.30 | 62.71 | 1.2081 | 1.3413 | 0.2571 |
| 125 | 49.34 | 65.85 | 1.5328 | 1.5700 | 0.3009 |
| 150 | 45.71 | 69.45 | 1.8365 | 1.7617 | 0.3377 |
| 200 | 36.59 | 77.72 | 2.3865 | 2.0600 | 0.3949 |
| 250 | 25.24 | 87.08 | 2.8704 | 2.2733 | 0.4357 |
| 300 | 11.93 | 97.22 | 3.2992 | 2.4268 | 0.4652 |
| 350 | −3.12 | 107.93 | 3.6822 | 2.5392 | 0.4867 |
| 400 | −19.75 | 119.06 | 4.0270 | 2.6230 | 0.5028 |
| 450 | −37.78 | 130.51 | 4.3398 | 2.6869 | 0.5150 |
| 500 | −57.10 | 142.20 | 4.6256 | 2.7363 | 0.5245 |
| 600 | −99.20 | 166.10 | 5.1311 | 2.8065 | 0.5379 |
| 700 | −145.34 | 190.50 | 5.5674 | 2.8526 | 0.5468 |
| 800 | −195.00 | 215.22 | 5.9505 | 2.8842 | 0.5528 |
| 900 | −247.77 | 240.18 | 6.2916 | 2.9068 | 0.5572 |
| 1000 | −303.34 | 265.30 | 6.5988 | 2.9235 | 0.5604 |

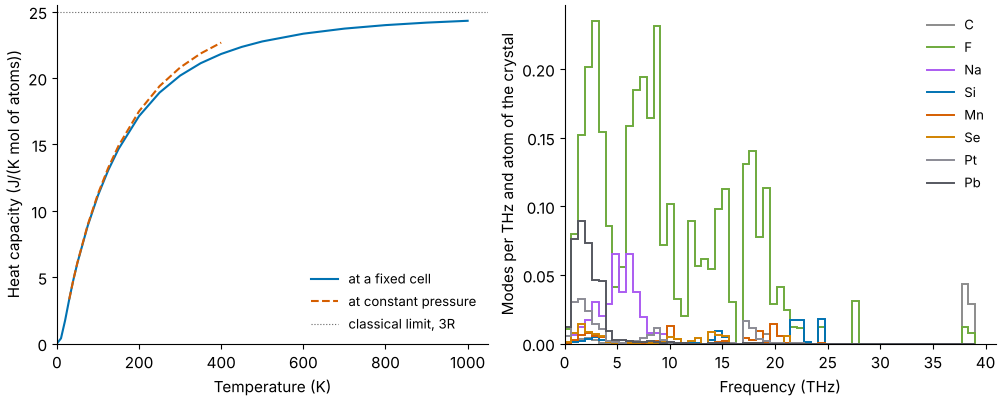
The lattice's heat capacity in S74 (left), and the density of the phonons from which it comes, divided among the elements by their shares of each mode's kinetic energy (right). The curve at constant pressure ends before the strain from warming passes 1.7% in the mean or 3% in one direction.

#### Stiffness

The cell was strained by ±0.6% in each of the six Voigt directions, with shears as engineering strains, and its atoms were relaxed each time. x, y and z are the Cartesian axes in which the conventional cell's unit vectors are a = (1.000, 0.000, 0.000), b = (−0.167, 0.986, 0.000), c = (−0.367, −0.360, 0.858). Stresses are in GPa, and positive in tension.

| Strain | xx | yy | zz | yz | xz | xy | Energy (meV/atom) | Largest shift (Å) |
| --- | --- | --- | --- | --- | --- | --- | --- | --- |
| +xx | 0.179 | 0.101 | 0.088 | 0.006 | 0.008 | 0.030 | 0.049 | 0.028 |
| −xx | −0.190 | −0.107 | −0.094 | −0.006 | −0.007 | −0.028 | 0.051 | 0.027 |
| +yy | 0.100 | 0.201 | 0.079 | 0.004 | 0.003 | −0.012 | 0.055 | 0.039 |
| −yy | −0.107 | −0.212 | −0.081 | −0.003 | 0.000 | 0.012 | 0.057 | 0.040 |
| +zz | 0.086 | 0.081 | 0.338 | −0.006 | 0.006 | 0.003 | 0.092 | 0.036 |
| −zz | −0.094 | −0.080 | −0.356 | 0.006 | −0.007 | −0.001 | 0.096 | 0.038 |
| +yz | 0.008 | 0.003 | −0.006 | 0.083 | −0.006 | −0.007 | 0.022 | 0.011 |
| −yz | −0.008 | −0.005 | 0.003 | −0.082 | 0.006 | 0.007 | 0.022 | 0.012 |
| +xz | 0.005 | 0.000 | 0.004 | −0.007 | 0.082 | 0.003 | 0.023 | 0.016 |
| −xz | −0.009 | −0.002 | −0.009 | 0.006 | −0.083 | −0.002 | 0.022 | 0.015 |
| +xy | 0.028 | −0.012 | 0.001 | −0.006 | 0.004 | 0.051 | 0.014 | 0.029 |
| −xy | −0.028 | 0.011 | −0.002 | 0.007 | −0.001 | −0.049 | 0.013 | 0.030 |

Each column of the stiffness is the difference between two such stresses over 0.012. So C₁₁ = (0.179 − (−0.190))/0.012 = 30.8 GPa. Making the matrix symmetric and giving it the relaxed structure's symmetry changes no entry by more than 0.2 GPa.

| C (GPa) | xx | yy | zz | yz | xz | xy |
| --- | --- | --- | --- | --- | --- | --- |
| xx | 30.8 | 17.3 | 15.1 | 1.2 | 1.2 | 4.8 |
| yy | 17.3 | 34.4 | 13.4 | 0.6 | 0.2 | −2.0 |
| zz | 15.1 | 13.4 | 57.8 | −0.9 | 1.1 | 0.3 |
| yz | 1.2 | 0.6 | −0.9 | 13.7 | −1.1 | −1.1 |
| xz | 1.2 | 0.2 | 1.1 | −1.1 | 13.8 | 0.4 |
| xy | 4.8 | −2.0 | 0.3 | −1.1 | 0.4 | 8.4 |

Its least eigenvalue is 5.5 GPa, so it resists every strain. Its inverse is the compliance S, and one over the sum of S's upper left nine entries is the static bulk modulus under even pressure, 22.4 GPa.

#### Grüneisen parameters

The force constants were calculated again in each of the twelve strained cells. A mode with eigenvector e and angular frequency ω then has γᵢ = −⟨e|∂D/∂εᵢ|e⟩/(2ω²) = −∂ln ω/∂εᵢ, where D is the dynamical matrix, and its volume parameter is the mean of γ along x, y and z. The optical modes at Γ are these. Modes within 0.005 THz share their mean. No separate long-range electric term is added to the phonons, so the splitting of longitudinal from transverse optical modes is missing at Γ and rough near it.

| Mode | THz | Mostly | γ xx | γ yy | γ zz | γ volume |
| --- | --- | --- | --- | --- | --- | --- |
| 4 | 0.88 | F 50% | 0.37 | 0.36 | 0.14 | 0.29 |
| 5 | 0.94 | Pb 45% | 2.20 | 1.14 | 1.53 | 1.63 |
| 6 | 1.09 | Pb 43% | 1.28 | −1.70 | −0.07 | −0.16 |
| 7 | 1.23 | F 50% | 2.10 | 1.50 | 1.38 | 1.66 |
| 8 | 1.33 | F 54% | 1.29 | 2.72 | 1.52 | 1.84 |
| 9 | 1.43 | F 39% | 1.75 | 0.65 | 0.60 | 1.00 |
| 10 | 1.49 | Pb 47% | 2.57 | 3.34 | 0.91 | 2.27 |
| 11 | 1.57 | Pb 42% | 3.13 | 1.48 | 3.11 | 2.58 |
| 12 | 1.63 | Pb 43% | 1.87 | 0.07 | 0.99 | 0.98 |
| 13 | 1.67 | F 54% | 2.78 | 0.79 | 1.63 | 1.73 |
| 14 | 1.71 | F 52% | 2.29 | 3.45 | 1.52 | 2.42 |
| 15 | 1.72 | F 45% | 0.42 | 1.70 | 1.49 | 1.20 |
| 16 | 1.82 | F 50% | 3.09 | 1.57 | 0.82 | 1.83 |
| 17 | 1.84 | F 50% | 1.99 | 1.20 | 1.67 | 1.62 |
| 18 | 1.91 | F 54% | 1.48 | 2.81 | 2.03 | 2.11 |
| 19 | 1.97 | F 46% | 1.11 | 1.88 | 1.24 | 1.41 |
| 20 | 2.01 | F 60% | 1.25 | 1.50 | 0.80 | 1.18 |
| 21 | 2.11 | F 57% | 1.70 | 3.41 | 1.68 | 2.26 |
| 22 | 2.12 | F 46% | 2.20 | 0.64 | 1.10 | 1.31 |
| 23 | 2.18 | F 69% | 1.29 | 3.28 | 1.81 | 2.13 |
| 24 | 2.26 | F 45% | 1.44 | 1.36 | 0.97 | 1.25 |
| 25 | 2.38 | F 53% | 1.98 | 1.44 | 1.82 | 1.75 |
| 26 | 2.42 | F 74% | 2.76 | 1.28 | 1.99 | 2.01 |
| 27 | 2.47 | F 65% | 0.55 | 2.20 | 2.28 | 1.68 |
| 28 | 2.55 | F 81% | 1.85 | 1.51 | 2.67 | 2.01 |
| 29 | 2.59 | F 61% | 1.45 | 1.70 | 1.71 | 1.62 |
| 30 | 2.62 | F 70% | 1.47 | 2.76 | 2.68 | 2.30 |
| 31 | 2.73 | F 65% | 1.46 | 4.14 | 2.44 | 2.68 |
| 32 | 2.77 | F 69% | 1.27 | 1.76 | 0.56 | 1.20 |
| 33 | 2.80 | F 66% | 1.69 | 1.71 | 1.70 | 1.70 |
| 34 | 2.86 | F 77% | 0.81 | 2.14 | 2.00 | 1.65 |
| 35 | 2.90 | F 72% | 0.73 | 2.73 | 1.41 | 1.62 |
| 36 | 3.00 | F 71% | 1.60 | 1.97 | 1.25 | 1.61 |
| 37 | 3.06 | F 53% | 1.13 | 4.52 | 2.08 | 2.58 |
| 38 | 3.13 | F 70% | 1.70 | 1.60 | 2.65 | 1.98 |
| 39 | 3.19 | F 64% | 0.76 | 2.29 | 1.19 | 1.41 |
| 40 | 3.20 | F 58% | 1.60 | 1.92 | 2.94 | 2.16 |
| 41 | 3.24 | F 64% | 1.45 | 1.37 | 1.14 | 1.32 |
| 42 | 3.37 | F 54% | 1.18 | 1.49 | 1.95 | 1.54 |
| 43 | 3.40 | F 63% | 1.36 | 3.08 | 1.53 | 1.99 |
| 44 | 3.45 | F 62% | 1.32 | 2.28 | 1.89 | 1.83 |
| 45 | 3.50 | F 71% | 1.04 | 1.96 | 2.25 | 1.75 |
| 46 | 3.52 | F 78% | 1.53 | 1.47 | 2.26 | 1.75 |
| 47 | 3.73 | F 72% | 0.95 | 1.33 | 1.58 | 1.29 |
| 48 | 3.81 | F 61% | 0.75 | 1.85 | 1.60 | 1.40 |
| 49 | 3.92 | F 69% | 0.55 | 0.85 | 0.99 | 0.80 |
| 50 | 4.10 | F 64% | 0.79 | 1.44 | 0.61 | 0.95 |
| 51 | 4.23 | F 57% | 0.15 | 1.45 | 0.67 | 0.76 |
| 52 | 4.30 | F 83% | 0.45 | −0.02 | 0.43 | 0.29 |
| 53 | 4.50 | Na 68% | 1.56 | 2.52 | 1.67 | 1.91 |
| 54 | 4.65 | Na 71% | 1.87 | −0.34 | 1.75 | 1.09 |
| 55 | 4.96 | Na 70% | 2.42 | 1.28 | 2.91 | 2.20 |
| 56 | 5.18 | F 77% | 0.67 | 0.59 | 1.10 | 0.78 |
| 57 | 5.26 | F 50% | 0.45 | −0.27 | 1.86 | 0.68 |
| 58 | 5.46 | F 50% | 1.58 | 1.17 | 1.91 | 1.55 |
| 59 | 5.73 | F 74% | 0.42 | 0.58 | 0.84 | 0.61 |
| 60 | 5.79 | F 51% | 0.83 | −0.08 | 0.95 | 0.57 |
| 61 | 5.92 | F 56% | 1.17 | 0.63 | 1.42 | 1.07 |
| 62 | 6.02 | Na 55% | 1.26 | −1.03 | 2.54 | 0.92 |
| 63 | 6.14 | F 87% | 0.45 | 0.30 | 0.07 | 0.28 |
| 64 | 6.22 | F 65% | 0.69 | 0.01 | 1.18 | 0.63 |
| 65 | 6.41 | F 66% | 1.25 | 0.02 | 1.13 | 0.80 |
| 66 | 6.43 | F 89% | 0.45 | 0.19 | 0.73 | 0.45 |
| 67 | 6.47 | F 90% | 0.58 | 0.39 | 0.99 | 0.65 |
| 68 | 6.63 | F 90% | 0.09 | 0.16 | 0.73 | 0.33 |
| 69 | 6.67 | F 73% | 0.66 | 0.36 | 0.97 | 0.66 |
| 70 | 6.76 | F 80% | 0.94 | 0.86 | 0.92 | 0.91 |
| 71 | 6.81 | F 91% | 0.35 | 0.27 | 0.43 | 0.35 |
| 72 | 6.90 | F 93% | 0.43 | 0.41 | 0.41 | 0.42 |
| 73 | 7.01 | F 75% | 1.05 | 0.38 | 0.74 | 0.72 |
| 74 | 7.08 | F 63% | 1.21 | 0.35 | 1.43 | 1.00 |
| 75 | 7.21 | F 80% | 0.58 | 0.78 | 0.62 | 0.66 |
| 76 | 7.25 | F 86% | 0.54 | 0.12 | 0.56 | 0.41 |
| 77 | 7.30 | F 90% | 0.35 | 0.08 | 0.17 | 0.20 |
| 78 | 7.43 | F 91% | 0.41 | 0.34 | 0.43 | 0.39 |
| 79 | 7.48 | F 90% | 0.34 | 0.22 | 0.52 | 0.36 |
| 80 | 7.50 | F 92% | 0.45 | 0.23 | 0.24 | 0.31 |
| 81 | 7.62 | F 86% | 0.43 | 0.32 | 0.24 | 0.33 |
| 82 | 7.78 | F 92% | 0.61 | 0.52 | 1.15 | 0.76 |
| 83 | 7.96 | F 86% | 0.66 | 0.67 | 0.82 | 0.72 |
| 84 | 8.00 | F 92% | 0.26 | 0.44 | 0.46 | 0.39 |
| 85 | 8.17 | F 94% | 0.31 | 0.32 | 0.41 | 0.34 |
| 86 | 8.19 | F 91% | 0.27 | 0.28 | 0.45 | 0.33 |
| 87 | 8.40 | F 93% | 0.62 | −0.23 | 0.53 | 0.31 |
| 88 | 8.51 | F 90% | 0.34 | 0.11 | 0.70 | 0.38 |
| 89 | 8.56 | F 91% | 0.26 | 0.25 | 0.48 | 0.33 |
| 90 | 8.58 | F 87% | 0.68 | 0.33 | 0.72 | 0.58 |
| 91 | 8.67 | F 88% | 0.33 | 0.18 | 0.11 | 0.21 |
| 92 | 8.83 | F 96% | 0.40 | 0.22 | 0.33 | 0.32 |
| 93 | 8.88 | F 93% | 0.57 | 0.19 | 0.74 | 0.50 |
| 94 | 8.98 | F 90% | 0.18 | 0.24 | 0.38 | 0.27 |
| 95 | 9.04 | F 93% | 0.33 | 0.35 | 0.64 | 0.44 |
| 96 | 9.10 | F 88% | 0.58 | 0.35 | 0.52 | 0.48 |
| 97 | 9.35 | F 82% | 0.97 | 0.84 | 0.60 | 0.80 |
| 98 | 9.60 | F 89% | 0.10 | 0.25 | 0.61 | 0.32 |
| 99 | 9.88 | F 89% | 0.21 | 0.11 | 0.56 | 0.29 |
| 100 | 10.01 | F 88% | 0.43 | 0.00 | 0.57 | 0.33 |
| 101 | 10.22 | F 80% | 0.50 | 0.19 | 0.27 | 0.32 |
| 102 | 10.36 | F 78% | 0.17 | 0.33 | 0.20 | 0.24 |
| 103 | 10.40 | F 76% | 0.18 | 0.36 | 0.18 | 0.24 |
| 104 | 11.02 | F 90% | 0.26 | −0.02 | 0.18 | 0.14 |
| 105 | 11.84 | F 95% | −0.10 | −0.12 | 0.21 | 0.00 |
| 106 | 11.90 | F 98% | 0.44 | 0.12 | 0.27 | 0.28 |
| 107 | 12.23 | F 97% | 0.30 | 0.20 | 0.56 | 0.35 |
| 108 | 12.43 | F 97% | 0.12 | 0.03 | 0.41 | 0.19 |
| 109 | 12.65 | F 84% | 0.18 | 0.47 | 0.20 | 0.28 |
| 110 | 13.17 | F 100% | 0.03 | 0.19 | 0.05 | 0.09 |
| 111 | 13.52 | F 100% | 0.12 | 0.13 | 0.15 | 0.13 |
| 112 | 13.78 | F 65% | −0.51 | −0.08 | 0.45 | −0.05 |
| 113 | 14.22 | F 93% | 0.31 | 0.36 | 0.32 | 0.33 |
| 114 | 14.27 | F 93% | 0.71 | 0.35 | 0.25 | 0.44 |
| 115 | 14.56 | F 81% | 0.28 | 0.10 | 0.36 | 0.25 |
| 116 | 14.73 | F 84% | 0.14 | 0.25 | 0.20 | 0.20 |
| 117 | 14.83 | F 78% | 0.29 | 0.18 | 0.20 | 0.22 |
| 118 | 14.97 | F 91% | 0.33 | 0.21 | 0.14 | 0.23 |
| 119 | 15.10 | F 91% | 0.06 | 0.13 | 0.35 | 0.18 |
| 120 | 15.32 | F 92% | 0.31 | 0.23 | 0.37 | 0.31 |
| 121 | 15.45 | F 91% | 0.30 | 0.17 | 0.52 | 0.33 |
| 122 | 16.05 | F 99% | 0.37 | 0.04 | 0.12 | 0.18 |
| 123 | 17.01 | F 85% | 0.29 | 0.22 | 0.27 | 0.26 |
| 124 | 17.15 | F 82% | 0.34 | 0.11 | 0.47 | 0.31 |
| 125 | 17.26 | F 87% | 0.28 | 0.48 | 0.19 | 0.31 |
| 126 | 17.38 | F 86% | 0.32 | 0.41 | 0.25 | 0.33 |
| 127 | 17.53 | F 89% | 0.28 | 0.16 | 0.35 | 0.26 |
| 128 | 17.59 | F 93% | 0.20 | 0.20 | 0.37 | 0.26 |
| 129 | 17.65 | F 87% | 0.30 | 0.20 | 0.38 | 0.30 |
| 130 | 17.76 | F 86% | 0.30 | 0.18 | 0.32 | 0.27 |
| 131 | 17.99 | F 93% | 0.16 | −0.03 | 0.36 | 0.16 |
| 132 | 18.07 | F 90% | 0.23 | 0.05 | 0.35 | 0.21 |
| 133 | 18.35 | F 93% | 0.12 | 0.03 | 0.38 | 0.17 |
| 134 | 18.40 | F 91% | 0.18 | 0.09 | 0.21 | 0.16 |
| 135 | 18.53 | F 70% | 0.24 | 0.16 | 0.18 | 0.19 |
| 136 | 18.92 | F 92% | 0.03 | 0.05 | 0.02 | 0.03 |
| 137 | 19.07 | F 92% | 0.04 | 0.06 | 0.06 | 0.06 |
| 138 | 19.18 | F 92% | 0.20 | 0.31 | 0.65 | 0.39 |
| 139 | 19.24 | F 92% | 0.10 | 0.15 | 0.27 | 0.18 |
| 140 | 19.88 | F 63% | 0.18 | −0.04 | 0.78 | 0.31 |
| 141 | 20.04 | F 68% | 0.52 | 0.19 | 0.25 | 0.32 |
| 142 | 20.37 | F 99% | 0.13 | 0.16 | 0.20 | 0.17 |
| 143 | 20.92 | F 81% | 0.29 | −0.15 | −0.16 | −0.01 |
| 144 | 21.58 | Si 58% | 0.39 | 0.20 | 0.15 | 0.25 |
| 145 | 22.31 | Si 60% | −0.01 | 0.29 | 0.31 | 0.20 |
| 146 | 24.06 | Si 59% | 0.09 | 0.10 | 0.37 | 0.19 |
| 147 | 27.59 | F 100% | 0.05 | 0.06 | 0.01 | 0.04 |
| 148 | 38.01 | C 79% | 0.16 | 0.05 | 0.02 | 0.08 |
| 149 | 38.26 | C 78% | −0.01 | −0.06 | 0.04 | −0.01 |
| 150 | 38.84 | C 78% | −0.10 | 0.04 | −0.07 | −0.04 |

Over the whole mesh, with the branches numbered by frequency at each wave vector:

| Branch | Range (THz) | Mean γ | Its standard deviation | Heat capacity at 300 K (k) | Mostly |
| --- | --- | --- | --- | --- | --- |
| 1 | 0.17i to 0.77 | 0.87 | 1.20 | 0.985 | Pb 38% |
| 2 | 0.09 to 0.83 | 0.93 | 1.06 | 0.992 | Pb 40% |
| 3 | 0.26 to 0.93 | 0.60 | 1.18 | 0.999 | Pb 39% |
| 4 | 0.86 to 1.02 | 0.77 | 0.76 | 0.998 | Pb 40% |
| 5 | 0.94 to 1.10 | 0.80 | 0.66 | 0.998 | Pb 40% |
| 6 | 1.03 to 1.17 | 0.90 | 0.62 | 0.997 | F 39% |
| 7 | 1.11 to 1.28 | 1.26 | 0.49 | 0.997 | F 41% |
| 8 | 1.20 to 1.35 | 1.63 | 0.53 | 0.996 | F 43% |
| 9 | 1.30 to 1.45 | 1.60 | 0.49 | 0.996 | F 46% |
| 10 | 1.35 to 1.49 | 1.76 | 0.49 | 0.996 | F 45% |
| 11 | 1.41 to 1.58 | 1.91 | 0.50 | 0.995 | F 49% |
| 12 | 1.47 to 1.63 | 1.70 | 0.53 | 0.995 | F 47% |
| 13 | 1.55 to 1.69 | 1.58 | 0.50 | 0.994 | F 47% |
| 14 | 1.61 to 1.75 | 1.57 | 0.41 | 0.994 | F 48% |
| 15 | 1.67 to 1.81 | 1.63 | 0.36 | 0.994 | F 50% |
| 16 | 1.75 to 1.85 | 1.65 | 0.32 | 0.993 | F 50% |
| 17 | 1.82 to 1.93 | 1.63 | 0.31 | 0.993 | F 52% |
| 18 | 1.87 to 2.00 | 1.72 | 0.35 | 0.992 | F 56% |
| 19 | 1.91 to 2.06 | 1.62 | 0.33 | 0.992 | F 53% |
| 20 | 1.97 to 2.12 | 1.69 | 0.37 | 0.991 | F 54% |
| 21 | 2.05 to 2.18 | 1.89 | 0.30 | 0.991 | F 57% |
| 22 | 2.12 to 2.22 | 1.95 | 0.33 | 0.990 | F 57% |
| 23 | 2.18 to 2.27 | 1.84 | 0.29 | 0.989 | F 59% |
| 24 | 2.24 to 2.34 | 1.69 | 0.35 | 0.989 | F 56% |
| 25 | 2.31 to 2.40 | 1.78 | 0.34 | 0.988 | F 59% |
| 26 | 2.38 to 2.47 | 1.64 | 0.36 | 0.988 | F 58% |
| 27 | 2.41 to 2.51 | 1.83 | 0.29 | 0.987 | F 63% |
| 28 | 2.48 to 2.57 | 1.93 | 0.29 | 0.986 | F 69% |
| 29 | 2.55 to 2.61 | 1.90 | 0.28 | 0.986 | F 70% |
| 30 | 2.62 to 2.69 | 1.87 | 0.34 | 0.985 | F 69% |
| 31 | 2.66 to 2.75 | 1.94 | 0.35 | 0.984 | F 70% |
| 32 | 2.72 to 2.81 | 2.00 | 0.28 | 0.984 | F 72% |
| 33 | 2.77 to 2.87 | 1.91 | 0.25 | 0.983 | F 68% |
| 34 | 2.84 to 2.96 | 1.83 | 0.21 | 0.982 | F 73% |
| 35 | 2.91 to 3.01 | 1.83 | 0.26 | 0.982 | F 70% |
| 36 | 2.97 to 3.05 | 1.87 | 0.25 | 0.981 | F 68% |
| 37 | 3.03 to 3.11 | 2.04 | 0.22 | 0.980 | F 66% |
| 38 | 3.08 to 3.16 | 2.01 | 0.32 | 0.980 | F 65% |
| 39 | 3.12 to 3.21 | 1.84 | 0.30 | 0.979 | F 66% |
| 40 | 3.16 to 3.26 | 1.63 | 0.32 | 0.978 | F 64% |
| 41 | 3.24 to 3.34 | 1.49 | 0.25 | 0.977 | F 65% |
| 42 | 3.28 to 3.41 | 1.66 | 0.25 | 0.976 | F 66% |
| 43 | 3.36 to 3.46 | 1.68 | 0.22 | 0.976 | F 65% |
| 44 | 3.40 to 3.53 | 1.58 | 0.24 | 0.975 | F 65% |
| 45 | 3.44 to 3.57 | 1.72 | 0.19 | 0.974 | F 67% |
| 46 | 3.54 to 3.68 | 1.42 | 0.20 | 0.973 | F 61% |
| 47 | 3.68 to 3.80 | 1.32 | 0.20 | 0.971 | F 61% |
| 48 | 3.77 to 3.87 | 1.30 | 0.12 | 0.969 | F 56% |
| 49 | 3.90 to 4.02 | 1.02 | 0.17 | 0.967 | F 77% |
| 50 | 4.07 to 4.18 | 0.72 | 0.19 | 0.965 | F 58% |
| 51 | 4.13 to 4.25 | 0.59 | 0.20 | 0.963 | F 63% |
| 52 | 4.22 to 4.34 | 0.59 | 0.27 | 0.962 | F 76% |
| 53 | 4.51 to 4.66 | 1.69 | 0.16 | 0.956 | Na 63% |
| 54 | 4.63 to 4.80 | 1.01 | 0.11 | 0.954 | Na 67% |
| 55 | 4.97 to 5.08 | 2.00 | 0.25 | 0.948 | Na 66% |
| 56 | 5.09 to 5.24 | 0.92 | 0.23 | 0.945 | F 58% |
| 57 | 5.23 to 5.39 | 0.73 | 0.13 | 0.942 | F 56% |
| 58 | 5.41 to 5.54 | 1.48 | 0.09 | 0.939 | F 53% |
| 59 | 5.65 to 5.88 | 0.75 | 0.33 | 0.932 | F 61% |
| 60 | 5.81 to 5.96 | 0.74 | 0.22 | 0.929 | F 58% |
| 61 | 5.87 to 6.09 | 0.76 | 0.19 | 0.927 | F 62% |
| 62 | 6.02 to 6.15 | 0.71 | 0.17 | 0.925 | F 57% |
| 63 | 6.13 to 6.24 | 0.51 | 0.15 | 0.922 | F 74% |
| 64 | 6.23 to 6.32 | 0.54 | 0.11 | 0.920 | F 72% |
| 65 | 6.33 to 6.41 | 0.66 | 0.17 | 0.918 | F 70% |
| 66 | 6.37 to 6.49 | 0.54 | 0.14 | 0.917 | F 81% |
| 67 | 6.44 to 6.57 | 0.73 | 0.12 | 0.915 | F 81% |
| 68 | 6.51 to 6.67 | 0.63 | 0.12 | 0.913 | F 82% |
| 69 | 6.62 to 6.77 | 0.49 | 0.10 | 0.910 | F 87% |
| 70 | 6.73 to 6.85 | 0.59 | 0.12 | 0.907 | F 82% |
| 71 | 6.81 to 6.90 | 0.59 | 0.12 | 0.906 | F 83% |
| 72 | 6.91 to 6.99 | 0.57 | 0.12 | 0.903 | F 88% |
| 73 | 6.96 to 7.05 | 0.68 | 0.14 | 0.902 | F 77% |
| 74 | 7.01 to 7.19 | 0.82 | 0.23 | 0.899 | F 71% |
| 75 | 7.17 to 7.24 | 0.68 | 0.16 | 0.896 | F 80% |
| 76 | 7.24 to 7.31 | 0.37 | 0.10 | 0.894 | F 88% |
| 77 | 7.30 to 7.39 | 0.26 | 0.05 | 0.892 | F 91% |
| 78 | 7.38 to 7.47 | 0.35 | 0.04 | 0.890 | F 91% |
| 79 | 7.45 to 7.53 | 0.40 | 0.06 | 0.888 | F 89% |
| 80 | 7.51 to 7.58 | 0.37 | 0.07 | 0.887 | F 91% |
| 81 | 7.63 to 7.76 | 0.34 | 0.04 | 0.883 | F 87% |
| 82 | 7.77 to 7.92 | 0.77 | 0.13 | 0.878 | F 87% |
| 83 | 7.86 to 8.02 | 0.72 | 0.09 | 0.876 | F 87% |
| 84 | 7.99 to 8.15 | 0.33 | 0.06 | 0.872 | F 92% |
| 85 | 8.13 to 8.24 | 0.38 | 0.09 | 0.869 | F 94% |
| 86 | 8.21 to 8.37 | 0.28 | 0.05 | 0.866 | F 92% |
| 87 | 8.40 to 8.44 | 0.29 | 0.02 | 0.862 | F 93% |
| 88 | 8.49 to 8.56 | 0.43 | 0.06 | 0.858 | F 91% |
| 89 | 8.55 to 8.61 | 0.44 | 0.09 | 0.857 | F 90% |
| 90 | 8.58 to 8.65 | 0.45 | 0.06 | 0.855 | F 88% |
| 91 | 8.67 to 8.74 | 0.21 | 0.05 | 0.853 | F 88% |
| 92 | 8.79 to 8.86 | 0.36 | 0.04 | 0.849 | F 95% |
| 93 | 8.86 to 8.92 | 0.40 | 0.05 | 0.847 | F 92% |
| 94 | 8.93 to 9.05 | 0.33 | 0.04 | 0.844 | F 92% |
| 95 | 9.00 to 9.11 | 0.43 | 0.06 | 0.842 | F 92% |
| 96 | 9.08 to 9.15 | 0.56 | 0.08 | 0.840 | F 89% |
| 97 | 9.33 to 9.38 | 0.79 | 0.02 | 0.833 | F 80% |
| 98 | 9.51 to 9.67 | 0.37 | 0.04 | 0.825 | F 89% |
| 99 | 9.85 to 9.92 | 0.30 | 0.02 | 0.815 | F 89% |
| 100 | 9.98 to 10.11 | 0.27 | 0.03 | 0.810 | F 87% |
| 101 | 10.22 to 10.34 | 0.31 | 0.02 | 0.802 | F 80% |
| 102 | 10.34 to 10.41 | 0.24 | 0.02 | 0.799 | F 76% |
| 103 | 10.41 to 10.61 | 0.21 | 0.03 | 0.794 | F 78% |
| 104 | 11.01 to 11.17 | 0.15 | 0.02 | 0.775 | F 93% |
| 105 | 11.84 to 11.85 | −0.01 | 0.01 | 0.748 | F 95% |
| 106 | 11.89 to 11.93 | 0.28 | 0.01 | 0.746 | F 98% |
| 107 | 12.23 to 12.27 | 0.36 | 0.01 | 0.733 | F 98% |
| 108 | 12.43 to 12.47 | 0.20 | 0.01 | 0.726 | F 98% |
| 109 | 12.64 to 12.72 | 0.29 | 0.01 | 0.718 | F 85% |
| 110 | 13.17 to 13.17 | 0.09 | 0.00 | 0.700 | F 100% |
| 111 | 13.52 to 13.53 | 0.14 | 0.00 | 0.687 | F 100% |
| 112 | 13.72 to 14.00 | −0.03 | 0.02 | 0.675 | F 68% |
| 113 | 14.17 to 14.28 | 0.31 | 0.02 | 0.661 | F 92% |
| 114 | 14.28 to 14.46 | 0.42 | 0.05 | 0.656 | F 92% |
| 115 | 14.52 to 14.70 | 0.24 | 0.02 | 0.647 | F 84% |
| 116 | 14.74 to 14.83 | 0.21 | 0.01 | 0.640 | F 82% |
| 117 | 14.79 to 15.02 | 0.24 | 0.02 | 0.636 | F 83% |
| 118 | 14.94 to 15.09 | 0.21 | 0.04 | 0.631 | F 88% |
| 119 | 15.09 to 15.32 | 0.21 | 0.04 | 0.626 | F 86% |
| 120 | 15.32 to 15.43 | 0.28 | 0.02 | 0.618 | F 90% |
| 121 | 15.44 to 15.56 | 0.33 | 0.03 | 0.614 | F 93% |
| 122 | 16.03 to 16.10 | 0.17 | 0.01 | 0.593 | F 98% |
| 123 | 16.97 to 17.09 | 0.29 | 0.01 | 0.559 | F 85% |
| 124 | 17.13 to 17.26 | 0.30 | 0.01 | 0.552 | F 84% |
| 125 | 17.26 to 17.36 | 0.30 | 0.02 | 0.548 | F 86% |
| 126 | 17.35 to 17.51 | 0.30 | 0.02 | 0.544 | F 86% |
| 127 | 17.46 to 17.57 | 0.29 | 0.02 | 0.540 | F 89% |
| 128 | 17.57 to 17.69 | 0.27 | 0.02 | 0.536 | F 90% |
| 129 | 17.66 to 17.73 | 0.25 | 0.02 | 0.534 | F 92% |
| 130 | 17.72 to 17.99 | 0.26 | 0.03 | 0.529 | F 88% |
| 131 | 17.99 to 18.07 | 0.22 | 0.03 | 0.522 | F 92% |
| 132 | 18.05 to 18.22 | 0.20 | 0.03 | 0.518 | F 90% |
| 133 | 18.34 to 18.42 | 0.16 | 0.02 | 0.510 | F 94% |
| 134 | 18.40 to 18.54 | 0.14 | 0.01 | 0.507 | F 93% |
| 135 | 18.53 to 18.91 | 0.21 | 0.03 | 0.498 | F 67% |
| 136 | 18.91 to 18.94 | 0.04 | 0.02 | 0.490 | F 91% |
| 137 | 19.07 to 19.09 | 0.05 | 0.01 | 0.485 | F 92% |
| 138 | 19.15 to 19.22 | 0.25 | 0.14 | 0.481 | F 92% |
| 139 | 19.22 to 19.36 | 0.32 | 0.15 | 0.479 | F 92% |
| 140 | 19.88 to 20.02 | 0.29 | 0.02 | 0.456 | F 64% |
| 141 | 20.06 to 20.35 | 0.30 | 0.02 | 0.448 | F 67% |
| 142 | 20.37 to 20.40 | 0.18 | 0.01 | 0.441 | F 97% |
| 143 | 20.91 to 20.99 | 0.01 | 0.01 | 0.423 | F 79% |
| 144 | 21.60 to 22.08 | 0.24 | 0.01 | 0.396 | Si 57% |
| 145 | 22.32 to 22.88 | 0.20 | 0.01 | 0.374 | Si 60% |
| 146 | 24.07 to 24.38 | 0.19 | 0.00 | 0.326 | Si 59% |
| 147 | 27.59 to 27.59 | 0.04 | 0.00 | 0.242 | F 100% |
| 148 | 38.02 to 38.19 | 0.08 | 0.02 | 0.084 | C 78% |
| 149 | 38.25 to 38.46 | −0.01 | 0.02 | 0.082 | C 78% |
| 150 | 38.84 to 39.02 | −0.04 | 0.00 | 0.077 | C 78% |

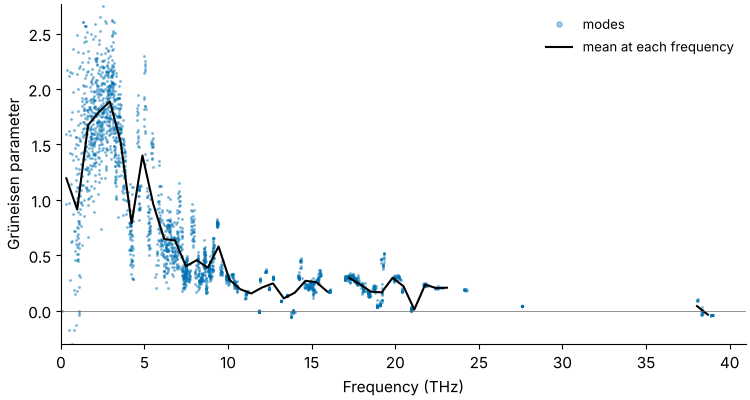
The volume Grüneisen parameters of 2,500 modes of S74 picked at random from the mesh, of which 23 lie outside the plot. A positive one softens as the crystal swells. Modes with a negative one hold 2.1% of the heat capacity at 300 K.

#### Expansion to first order

Warming at a fixed cell builds up a thermal pressure, positive in compression, whose slope with temperature is Σ c·γᵢ/V over the modes, where c is a mode's heat capacity. Letting the cell yield turns that into α = S·Σ c·γ/V. At 300 K, Cv = 2.4268 k per atom and V = 14.477 Å³ per atom, so Cv/V = 2.3144 MPa/K.

| Direction | γ, weighted by heat capacity | Thermal pressure's slope (MPa/K) | α (10⁻⁶/K) |
| --- | --- | --- | --- |
| xx | 0.859 | 1.987 | 54.81 |
| yy | 0.906 | 2.096 | 20.98 |
| zz | 0.985 | 2.280 | 20.92 |
| yz | 0.060 | 0.140 | −1.17 |
| xz | −0.050 | −0.115 | −12.69 |
| xy | −0.178 | −0.413 | −75.92 |

The first three add up to a volume coefficient of 96.7×10⁻⁶/K, and the shears are engineering strains. The tensor's principal values are −4.3, 21.1, 79.9×10⁻⁶/K. Zero-point motion alone swells the static cell by 1.11% in volume. The heat capacity at constant pressure adds T·V·α·C·α, which is 0.0734 k per atom at 300 K.

| T (K) | γ = αBV/Cv | α along a (10⁻⁶/K) | along b | along c | α volume | Volume over the static one (%) | Cp (J/(K mol of atoms)) |
| --- | --- | --- | --- | --- | --- | --- | --- |
| 30 | 1.607 | 18.82 | 12.12 | 3.22 | 27.36 | 1.142 | 3.329 |
| 40 | 1.607 | 24.37 | 17.87 | 5.54 | 39.34 | 1.175 | 4.795 |
| 50 | 1.569 | 28.60 | 22.20 | 7.60 | 48.85 | 1.220 | 6.107 |
| 75 | 1.430 | 36.42 | 28.16 | 11.33 | 64.92 | 1.364 | 8.933 |
| 100 | 1.306 | 41.77 | 30.75 | 13.72 | 74.62 | 1.539 | 11.278 |
| 125 | 1.211 | 45.46 | 32.07 | 15.37 | 80.97 | 1.734 | 13.237 |
| 150 | 1.138 | 48.07 | 32.85 | 16.57 | 85.39 | 1.942 | 14.890 |
| 200 | 1.038 | 51.45 | 33.71 | 18.18 | 91.08 | 2.385 | 17.492 |
| 250 | 0.976 | 53.47 | 34.16 | 19.16 | 94.49 | 2.849 | 19.388 |
| 300 | 0.935 | 54.78 | 34.43 | 19.80 | 96.70 | 3.328 | 20.788 |
| 350 | 0.908 | 55.66 | 34.61 | 20.23 | 98.19 | 3.815 | 21.844 |
| 400 | 0.888 | 56.28 | 34.73 | 20.54 | 99.24 | 4.309 | 22.662 |

Under 30 K the mesh is too coarse for the few modes that count. By 450 K the strain from warming has passed 1.7% in the mean or 3% in one direction, and a theory of first order gives no value.

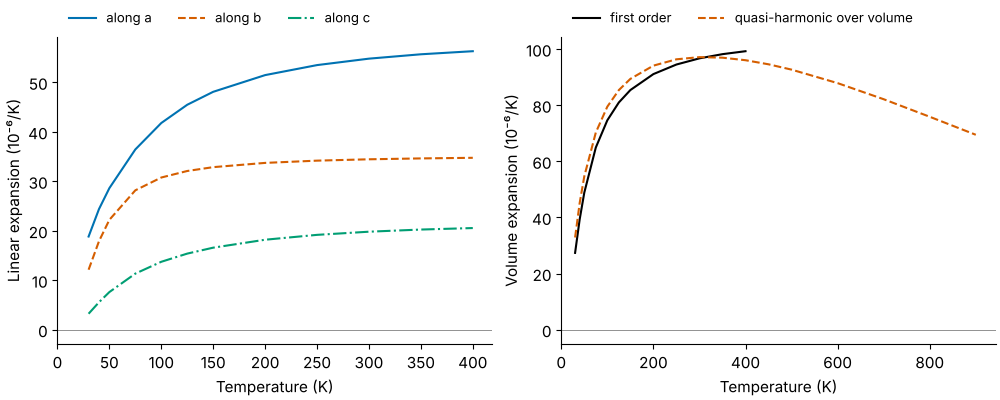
The coefficients of thermal expansion of S74, along the conventional cell's axes to first order (left) and of its volume (right). The first-order curves end before the strain from warming passes 1.7% in the mean or 3% in one direction. The quasi-harmonic curve ends where its least free energy leaves the volumes in the fit, or at 1,000 K.

#### The quasi-harmonic approximation over volume

At each of these volumes the cell's shape and the atoms were relaxed in the static potential, and the phonons were calculated again. Energies are in meV per atom, the static one being measured from the static minimum.

| Change (%) | Volume (Å³/atom) | Static energy | Static pressure (GPa) | Lowest mode (THz) | Mean (THz) | Phonons' free energy at 0 K | 300 K | 600 K | 900 K | In the fit |
| --- | --- | --- | --- | --- | --- | --- | --- | --- | --- | --- |
| −3.5 | 13.971 | 1.33 | 0.879 | 0.17i | 9.289 | 57.63 | 14.26 | −94.80 | −241.25 | no |
| −2.0 | 14.188 | 0.42 | 0.475 | 0.17i | 9.229 | 57.25 | 13.24 | −96.71 | −244.09 | yes |
| −1.0 | 14.333 | 0.10 | 0.232 | 0.18i | 9.190 | 57.01 | 12.51 | −98.10 | −246.14 | yes |
| 0.0 | 14.477 | 0.00 | 0.000 | 0.17i | 9.156 | 56.80 | 11.93 | −99.20 | −247.77 | yes |
| 1.0 | 14.622 | 0.10 | −0.216 | 0.18i | 9.119 | 56.57 | 11.24 | −100.52 | −249.74 | yes |
| 2.0 | 14.767 | 0.39 | −0.418 | 0.18i | 9.083 | 56.35 | 10.47 | −101.99 | −251.92 | yes |
| 3.5 | 14.984 | 1.14 | −0.681 | 0.19i | 9.034 | 56.05 | 9.41 | −104.02 | −254.94 | yes |
| 5.0 | 15.201 | 2.19 | −0.859 | 0.20i | 9.002 | 55.85 | 8.75 | −105.30 | −256.84 | yes |
| 7.0 | 15.491 | 3.93 | −1.058 | 0.20i | 8.960 | 55.58 | 7.65 | −107.41 | −259.99 | yes |
| 9.5 | 15.853 | 6.58 | −1.301 | 0.20i | 8.916 | 55.31 | 6.77 | −109.10 | −262.50 | yes |

Modes that are imaginary or under 0.1 THz are left out of the sums, and take their entropy with them. So the fit uses the longest run of volumes round the static one in which a real lowest mode keeps a third of its frequency, the share that is left out changes by under 0.05%, the cell relaxed, and the results lie on smooth curves.

The static energy is fitted by a third-order Birch–Murnaghan curve, which gives the calculated pressures within 0.05 GPa, and the phonons' free energy by a parabola, which misses it at 300 K by at most 0.132 meV per atom. Their sum F is least at the equilibrium volume. There B = V·∂²F/∂V², α = (∂s/∂V)/B with s the entropy, and Cp = Cv + T·V·B·α².

| T (K) | Volume (Å³/atom) | B (GPa) | α volume (10⁻⁶/K) | The same to first order | Cp (J/(K mol of atoms)) |
| --- | --- | --- | --- | --- | --- |
| 0 | 14.6278 | 22.2 | 0.0 | 0.0 | 0.000 |
| 50 | 14.6461 | 22.0 | 54.6 | 48.9 | 6.214 |
| 75 | 14.6694 | 21.8 | 70.3 | 64.9 | 9.031 |
| 100 | 14.6969 | 21.5 | 79.5 | 74.6 | 11.365 |
| 125 | 14.7273 | 21.3 | 85.4 | 81.0 | 13.312 |
| 150 | 14.7597 | 21.1 | 89.4 | 85.4 | 14.955 |
| 200 | 14.8276 | 20.6 | 94.1 | 91.1 | 17.531 |
| 250 | 14.8988 | 20.2 | 96.3 | 94.5 | 19.392 |
| 300 | 14.9708 | 19.9 | 97.1 | 96.7 | 20.748 |
| 350 | 15.0436 | 19.6 | 96.9 | 98.2 | 21.752 |
| 400 | 15.1165 | 19.3 | 96.0 | 99.2 | 22.509 |
| 450 | 15.1889 | 19.1 | 94.6 | none | 23.088 |
| 500 | 15.2601 | 18.9 | 92.7 | none | 23.539 |
| 600 | 15.3987 | 18.7 | 87.9 | none | 24.173 |
| 700 | 15.5302 | 18.7 | 82.1 | none | 24.573 |
| 800 | 15.6534 | 18.9 | 75.9 | none | 24.826 |
| 900 | 15.7674 | 19.3 | 69.5 | none | 24.983 |

By 1000 K the least free energy has left the volumes in the fit, and no value is given.

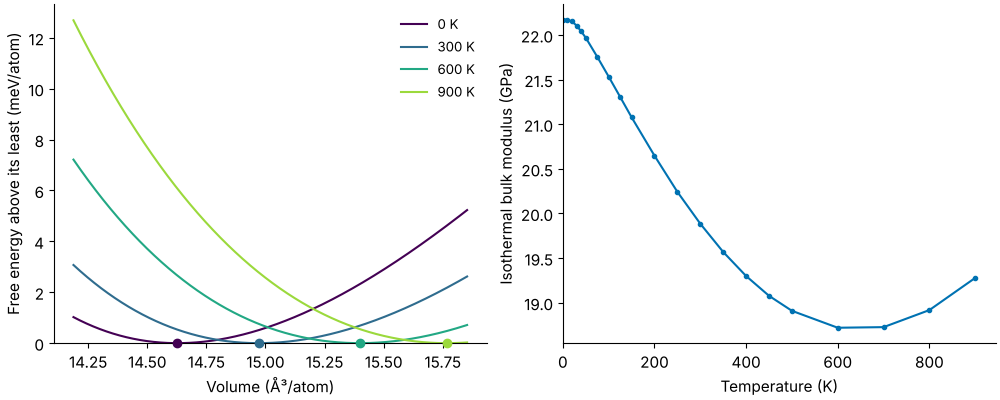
The fitted quasi-harmonic free energy of S74 against volume, each curve measured from its own lowest value, with a dot on each minimum that lies inside the range (left). The bulk modulus is the curvature at the minimum (right).

#### Error bars

The first-order calculation was repeated with a supercell of 1150 atoms, a mesh of 6×6×6 and strains of ±1.0%. Its lowest mode is 0.07 THz. At 300 K the two runs give the following.

| Run | α along a (10⁻⁶/K) | along b | along c | α volume | γ = αBV/Cv | Static B (GPa) | Cp (J/(K mol of atoms)) | Entropy (J/(K mol of atoms)) |
| --- | --- | --- | --- | --- | --- | --- | --- | --- |
| Main | 54.78 | 34.43 | 19.80 | 96.70 | 0.94 | 22.39 | 20.79 | 27.43 |
| Repeated | 43.28 | 44.11 | 19.25 | 98.46 | 0.95 | 22.35 | 20.80 | 27.46 |

The fit over volume was repeated without an outer volume.

| Fit | B (GPa) | α volume (10⁻⁶/K) |
| --- | --- | --- |
| All volumes | 19.88 | 97.13 |
| Without the smallest | 20.42 | 95.81 |

| Value | Source | Arithmetic | Change |
| --- | --- | --- | --- |
| Volume expansion, first order (10⁻⁶/K) | supercell, mesh and strain | 98.46 − 96.70 | 1.76 |
| Volume expansion, first order (10⁻⁶/K) | the two theories | 97.13 − 96.70 | 0.43 |
| Volume expansion, quasi-harmonic over volume (10⁻⁶/K) | the two theories | 96.70 − 97.13 | −0.43 |
| Volume expansion, quasi-harmonic over volume (10⁻⁶/K) | the fit's range | 95.81 − 97.13 | −1.32 |
| Grüneisen parameter, αBV/Cv | supercell, mesh and strain | 0.95 − 0.94 | 0.01 |
| Grüneisen parameter, αBV/Cv | the two theories | 0.43 × 0.0097, which is BV/Cv in 10⁶ K | 0.00 |
| Cp (J/(K mol of atoms)) | supercell, mesh and strain | 20.80 − 20.79 | 0.01 |
| Cp (J/(K mol of atoms)) | the expansion's bar | 2 × 1.81/105.28 × 0.61, which is Cp − Cv; 105.28 is the sum of the principal expansions without their signs | 0.02 |
| Vibrational entropy (J/(K mol of atoms)) | supercell, mesh and strain | 27.46 − 27.43 | 0.03 |
| Static bulk modulus (GPa) | supercell, mesh and strain | 22.35 − 22.39 | −0.04 |
| Bulk modulus, quasi-harmonic over volume (GPa) | the fit's range | 20.42 − 19.88 | 0.54 |

A value's bar is the root of the sum of the squares of its changes, and at least one in the last place that is printed.

### The polymorph's values

| At 300 K | Value | Error bar | The bar covers |
| --- | --- | --- | --- |
| Volume expansion, first order (10⁻⁶/K) | 96.7 | ±1.8 | supercell, mesh and strain; the two theories |
| Volume expansion, quasi-harmonic over volume (10⁻⁶/K) | 97.1 | ±1.4 | the two theories; the fit's range |
| Grüneisen parameter, αBV/Cv | 0.94 | ±0.01 | supercell, mesh and strain; the two theories |
| Cp (J/(K mol of atoms)) | 20.79 | ±0.02 | supercell, mesh and strain; the expansion's bar |
| Vibrational entropy (J/(K mol of atoms)) | 27.43 | ±0.03 | supercell, mesh and strain |
| Static bulk modulus (GPa) | 22.4 | ±0.1 | supercell, mesh and strain |
| Bulk modulus, quasi-harmonic over volume (GPa) | 19.9 | ±0.5 | the fit's range |
| Cp (J/(g K)) | 0.479 | ±0.001 | supercell, mesh and strain; the expansion's bar |
| Debye temperature of the hot limit, from the mean square frequency (K) | 734 | not calculated | nothing |

The linear expansion of S74 at 300 K, to first order and in 10⁻⁶/K, is:

| Run | Along a | Along b | Along c | Least principal value | Middle | Greatest |
| --- | --- | --- | --- | --- | --- | --- |
| Main | 54.8 | 34.4 | 19.8 | −4.3 | 21.1 | 79.9 |
| Repeated with other settings | 43.3 | 44.1 | 19.3 | 5.9 | 21.5 | 71.1 |

As a test, six supercells were drawn from the harmonic phonons' own distribution of displacements, with zero-point motion. This is the rms force that the harmonic constants miss in them, as a share of the whole, at the first of 100, 300 and 600 K where it passes 40%. The test's supercell is smaller than the phonons', and has harmonic constants of its own. A large share need not shift an element's mean frequency much.

| T (K) | All atoms of S74 | C | F | Na | Si | Mn | Se | Pt | Pb |
| --- | --- | --- | --- | --- | --- | --- | --- | --- | --- |
| 300 | 39% | 27% | 44% | 64% | 23% | 30% | 43% | 24% | 40% |
| 600 | 63% | 31% | 68% | 90% | 36% | 36% | 45% | 30% | 74% |

No bar covers anharmonicity beyond the quasi-harmonic level or the functional's error. With the force constants interpolated between the supercell's own wave vectors, S74 has imaginary modes down to 0.19i THz, which are left out of any sum that meets them. At q = (−1/10, −1/10, 1/10) in the conventional cell's reciprocal axes, interpolation gives 0.19i THz, and a supercell that holds that wave vector gives 0.22 THz. So that mode is an artefact of the interpolation. The potential has no spins, so magnetic order, its heat capacity and its coupling to the lattice are left out. In S74 63% of the rms force at 600 K isn't harmonic, so its values at that temperature and above are rough. For Na in S74 64% of the rms force isn't harmonic at 300 K, so that element's motion is rough from there. No separate long-range electric term is added to the phonons, so the splitting of longitudinal from transverse optical modes is missing at Γ and rough near it. Values above room temperature assume that the phase survives.

## Thermal conductivity of the lattice of polymorph S74

The phonons here are calculated in the learned interatomic potential that was used for the structure search.

Phonons carry heat in two ways. Each mode travels as a particle until it is scattered, which gives κ = Σ c·v·v·τ/V from its heat capacity c, group velocity v and lifetime τ. Where branches lie closer together than their widths, heat also passes between them like a wave. That second part, the coherence, comes from the terms of the Green–Kubo formula that join two different branches at one wave vector, each weighted by a Lorentzian of their difference in frequency with the sum of their widths. It is negligible in simple crystals, but its share grows with temperature, and it can dominate in large or soft cells. Both need the modes' widths, and so the cubic part of the energy.

### Polymorph S74

The structure (50 atoms in the primitive cell) is at rest in the potential, and its harmonic constants come from a supercell of 2800 atoms.

#### How anharmonic it is

Six supercells were drawn at each temperature from the harmonic phonons' own distribution of displacements, with zero-point motion and without modes under 0.3 THz. The measure is the rms of the force that the harmonic constants miss, over the rms of the whole force. The test's supercell is smaller than the phonons', and has harmonic constants of its own. Perturbation theory is taken here to be rough where that passes 0.4.

| T (K) | All atoms | C | F | Na | Si | Mn | Se | Pt | Pb |
| --- | --- | --- | --- | --- | --- | --- | --- | --- | --- |
| 100 | 0.220 | 0.197 | 0.238 | 0.333 | 0.205 | 0.199 | 0.188 | 0.182 | 0.266 |
| 300 | 0.386 | 0.265 | 0.440 | 0.638 | 0.233 | 0.301 | 0.425 | 0.238 | 0.402 |
| 600 | 0.634 | 0.307 | 0.677 | 0.898 | 0.356 | 0.364 | 0.447 | 0.304 | 0.741 |

#### Third-order force constants

Each atom of the primitive cell was moved by ±0.03 Å along each axis, together with each atom within 5.32 Å of it, in a supercell of 200 atoms. That took 79,416 supercells. From the force F on a third atom, Φ = −[F(+,+) − F(+,−) − F(−,+) + F(−,−)]/(4h²), where h is the step. The constants were kept for the 46,868 ordered sets of three atoms, the first in the primitive cell, that all lie within that range of one another. They should not depend on the order of the three, and averaging over the orders changed them by 0.34%. They should also sum to zero over any one atom, since moving the whole crystal costs nothing. The cut-off breaks that rule slightly, and restoring it changed them by 0.68%.

#### Widths

A mode decays into two others, or merges with one, at a rate given by the golden rule, and its width is that rate over 2π. The sum runs over a mesh of 80 wave vectors, of which 42 are distinct, with tetrahedra for the conservation of energy. Natural isotopes add a width that doesn't depend on temperature. Widths here are full widths in THz, and a lifetime is τ = 1/(2π × width). These are the optical modes at Γ. The rule fails for a mode that is wider than its frequency, and overstates the isotopes' width in a flat branch. No separate long-range electric term is added to the phonons, so the splitting of longitudinal from transverse optical modes is missing at Γ and rough near it.

| Mode | THz | Width at 100 K | 300 K | 600 K | From isotopes | Lifetime at 300 K (ps) |
| --- | --- | --- | --- | --- | --- | --- |
| 4 | 0.88 | 0.0476 | 0.1543 | 0.3114 | 0.0000 | 1.03 |
| 5 | 0.94 | 0.0791 | 0.2558 | 0.5159 | 0.0000 | 0.622 |
| 6 | 1.09 | 0.0798 | 0.2551 | 0.5140 | 0.0000 | 0.624 |
| 7 | 1.23 | 0.0650 | 0.2118 | 0.4275 | 0.0000 | 0.751 |
| 8 | 1.33 | 0.1038 | 0.3306 | 0.6657 | 0.0000 | 0.481 |
| 9 | 1.43 | 0.0577 | 0.1877 | 0.3791 | 0.0001 | 0.847 |
| 10 | 1.49 | 0.0664 | 0.2190 | 0.4434 | 0.0000 | 0.727 |
| 11 | 1.57 | 0.0980 | 0.3164 | 0.6384 | 0.0000 | 0.503 |
| 12 | 1.63 | 0.0739 | 0.2378 | 0.4797 | 0.0001 | 0.669 |
| 13 | 1.67 | 0.0808 | 0.2621 | 0.5292 | 0.0001 | 0.607 |
| 14 | 1.71 | 0.0968 | 0.3069 | 0.6179 | 0.0000 | 0.518 |
| 15 | 1.72 | 0.0629 | 0.2023 | 0.4079 | 0.0000 | 0.787 |
| 16 | 1.82 | 0.0841 | 0.2744 | 0.5542 | 0.0000 | 0.580 |
| 17 | 1.84 | 0.0791 | 0.2561 | 0.5168 | 0.0000 | 0.622 |
| 18 | 1.91 | 0.1114 | 0.3541 | 0.7132 | 0.0000 | 0.449 |
| 19 | 1.97 | 0.0652 | 0.2104 | 0.4245 | 0.0001 | 0.756 |
| 20 | 2.01 | 0.0951 | 0.3023 | 0.6088 | 0.0001 | 0.526 |
| 21 | 2.11 | 0.0808 | 0.2586 | 0.5217 | 0.0000 | 0.615 |
| 22 | 2.12 | 0.0984 | 0.3290 | 0.6672 | 0.0001 | 0.484 |
| 23 | 2.18 | 0.1485 | 0.4684 | 0.9428 | 0.0000 | 0.340 |
| 24 | 2.26 | 0.0711 | 0.2303 | 0.4665 | 0.0000 | 0.691 |
| 25 | 2.38 | 0.0735 | 0.2368 | 0.4783 | 0.0000 | 0.672 |
| 26 | 2.42 | 0.0937 | 0.3105 | 0.6287 | 0.0001 | 0.512 |
| 27 | 2.47 | 0.0821 | 0.2703 | 0.5474 | 0.0001 | 0.589 |
| 28 | 2.55 | 0.1405 | 0.4536 | 0.9158 | 0.0000 | 0.351 |
| 29 | 2.59 | 0.0829 | 0.2675 | 0.5405 | 0.0001 | 0.595 |
| 30 | 2.62 | 0.1160 | 0.3660 | 0.7375 | 0.0000 | 0.435 |
| 31 | 2.73 | 0.1843 | 0.5750 | 1.1564 | 0.0000 | 0.277 |
| 32 | 2.77 | 0.1095 | 0.3470 | 0.6992 | 0.0000 | 0.459 |
| 33 | 2.80 | 0.1299 | 0.4125 | 0.8321 | 0.0000 | 0.386 |
| 34 | 2.86 | 0.1080 | 0.3414 | 0.6878 | 0.0000 | 0.466 |
| 35 | 2.90 | 0.1016 | 0.3234 | 0.6525 | 0.0001 | 0.492 |
| 36 | 3.00 | 0.1140 | 0.3701 | 0.7481 | 0.0000 | 0.430 |
| 37 | 3.06 | 0.2058 | 0.6661 | 1.3449 | 0.0001 | 0.239 |
| 38 | 3.13 | 0.1440 | 0.4644 | 0.9384 | 0.0000 | 0.343 |
| 39 | 3.19 | 0.1156 | 0.3743 | 0.7564 | 0.0002 | 0.425 |
| 40 | 3.20 | 0.1596 | 0.5067 | 1.0223 | 0.0001 | 0.314 |
| 41 | 3.24 | 0.1170 | 0.3824 | 0.7745 | 0.0000 | 0.416 |
| 42 | 3.37 | 0.1249 | 0.4033 | 0.8153 | 0.0000 | 0.395 |
| 43 | 3.40 | 0.1482 | 0.4575 | 0.9200 | 0.0000 | 0.348 |
| 44 | 3.45 | 0.1464 | 0.4564 | 0.9186 | 0.0001 | 0.349 |
| 45 | 3.50 | 0.1328 | 0.4172 | 0.8409 | 0.0000 | 0.381 |
| 46 | 3.52 | 0.1476 | 0.4751 | 0.9604 | 0.0001 | 0.335 |
| 47 | 3.73 | 0.1375 | 0.4394 | 0.8878 | 0.0001 | 0.362 |
| 48 | 3.81 | 0.1265 | 0.3996 | 0.8058 | 0.0003 | 0.398 |
| 49 | 3.92 | 0.1357 | 0.4403 | 0.8904 | 0.0000 | 0.361 |
| 50 | 4.10 | 0.1662 | 0.5264 | 1.0616 | 0.0001 | 0.302 |
| 51 | 4.23 | 0.2017 | 0.6308 | 1.2702 | 0.0000 | 0.252 |
| 52 | 4.30 | 0.1253 | 0.4000 | 0.8083 | 0.0000 | 0.398 |
| 53 | 4.50 | 0.3026 | 0.9263 | 1.8634 | 0.0000 | 0.172 |
| 54 | 4.65 | 0.2154 | 0.6947 | 1.4059 | 0.0000 | 0.229 |
| 55 | 4.96 | 0.3155 | 0.9851 | 1.9830 | 0.0000 | 0.162 |
| 56 | 5.18 | 0.2135 | 0.6592 | 1.3268 | 0.0000 | 0.241 |
| 57 | 5.26 | 0.1879 | 0.5899 | 1.1909 | 0.0000 | 0.270 |
| 58 | 5.46 | 0.2336 | 0.7377 | 1.4913 | 0.0000 | 0.216 |
| 59 | 5.73 | 0.2241 | 0.6880 | 1.3844 | 0.0000 | 0.231 |
| 60 | 5.79 | 0.2264 | 0.6862 | 1.3793 | 0.0000 | 0.232 |
| 61 | 5.92 | 0.2046 | 0.6322 | 1.2736 | 0.0000 | 0.252 |
| 62 | 6.02 | 0.2587 | 0.7764 | 1.5602 | 0.0000 | 0.205 |
| 63 | 6.14 | 0.1199 | 0.3600 | 0.7246 | 0.0000 | 0.442 |
| 64 | 6.22 | 0.1470 | 0.4820 | 0.9783 | 0.0000 | 0.330 |
| 65 | 6.41 | 0.1706 | 0.5333 | 1.0767 | 0.0000 | 0.298 |
| 66 | 6.43 | 0.1156 | 0.3549 | 0.7145 | 0.0000 | 0.448 |
| 67 | 6.47 | 0.1458 | 0.4351 | 0.8728 | 0.0000 | 0.366 |
| 68 | 6.63 | 0.1634 | 0.5274 | 1.0684 | 0.0000 | 0.302 |
| 69 | 6.67 | 0.1716 | 0.4998 | 1.0005 | 0.0000 | 0.318 |
| 70 | 6.76 | 0.1646 | 0.4936 | 0.9907 | 0.0000 | 0.322 |
| 71 | 6.81 | 0.0907 | 0.2661 | 0.5333 | 0.0000 | 0.598 |
| 72 | 6.90 | 0.0992 | 0.2975 | 0.5976 | 0.0000 | 0.535 |
| 73 | 7.01 | 0.1874 | 0.5508 | 1.1018 | 0.0000 | 0.289 |
| 74 | 7.08 | 0.1637 | 0.5112 | 1.0347 | 0.0000 | 0.311 |
| 75 | 7.21 | 0.1448 | 0.4230 | 0.8488 | 0.0001 | 0.376 |
| 76 | 7.25 | 0.1459 | 0.4442 | 0.8942 | 0.0000 | 0.358 |
| 77 | 7.30 | 0.1707 | 0.4842 | 0.9657 | 0.0000 | 0.329 |
| 78 | 7.43 | 0.1473 | 0.4461 | 0.8978 | 0.0000 | 0.357 |
| 79 | 7.48 | 0.1171 | 0.3464 | 0.6952 | 0.0000 | 0.459 |
| 80 | 7.50 | 0.1269 | 0.3659 | 0.7316 | 0.0000 | 0.435 |
| 81 | 7.62 | 0.2006 | 0.5721 | 1.1421 | 0.0000 | 0.278 |
| 82 | 7.78 | 0.1474 | 0.4389 | 0.8819 | 0.0000 | 0.363 |
| 83 | 7.96 | 0.1565 | 0.4581 | 0.9192 | 0.0000 | 0.347 |
| 84 | 8.00 | 0.1859 | 0.5200 | 1.0355 | 0.0000 | 0.306 |
| 85 | 8.17 | 0.1336 | 0.3780 | 0.7563 | 0.0000 | 0.421 |
| 86 | 8.19 | 0.1185 | 0.3249 | 0.6467 | 0.0001 | 0.490 |
| 87 | 8.40 | 0.1712 | 0.4614 | 0.9188 | 0.0000 | 0.345 |
| 88 | 8.51 | 0.1249 | 0.3469 | 0.6948 | 0.0002 | 0.459 |
| 89 | 8.56 | 0.1343 | 0.3680 | 0.7395 | 0.0000 | 0.432 |
| 90 | 8.58 | 0.1298 | 0.3591 | 0.7196 | 0.0001 | 0.443 |
| 91 | 8.67 | 0.1020 | 0.2787 | 0.5554 | 0.0000 | 0.571 |
| 92 | 8.83 | 0.1268 | 0.3333 | 0.6604 | 0.0000 | 0.477 |
| 93 | 8.88 | 0.1985 | 0.5138 | 1.0151 | 0.0000 | 0.310 |
| 94 | 8.98 | 0.1323 | 0.3648 | 0.7281 | 0.0001 | 0.436 |
| 95 | 9.04 | 0.2359 | 0.6041 | 1.1939 | 0.0000 | 0.263 |
| 96 | 9.10 | 0.2469 | 0.6389 | 1.2695 | 0.0000 | 0.249 |
| 97 | 9.35 | 0.3627 | 0.9037 | 1.7770 | 0.0002 | 0.176 |
| 98 | 9.60 | 0.2282 | 0.6115 | 1.2127 | 0.0003 | 0.260 |
| 99 | 9.88 | 0.1936 | 0.4770 | 0.9350 | 0.0001 | 0.334 |
| 100 | 10.01 | 0.2306 | 0.5771 | 1.1322 | 0.0000 | 0.276 |
| 101 | 10.22 | 0.0886 | 0.2243 | 0.4421 | 0.0000 | 0.710 |
| 102 | 10.36 | 0.1035 | 0.2770 | 0.5533 | 0.0199 | 0.536 |
| 103 | 10.40 | 0.0962 | 0.2665 | 0.5406 | 0.0047 | 0.587 |
| 104 | 11.02 | 0.2257 | 0.5546 | 1.0849 | 0.0000 | 0.287 |
| 105 | 11.84 | 0.0532 | 0.1398 | 0.2774 | 0.0103 | 1.06 |
| 106 | 11.90 | 0.0633 | 0.2069 | 0.4233 | 0.0007 | 0.767 |
| 107 | 12.23 | 0.1504 | 0.3673 | 0.7215 | 0.0000 | 0.433 |
| 108 | 12.43 | 0.1322 | 0.3388 | 0.6707 | 0.0000 | 0.470 |
| 109 | 12.65 | 0.0809 | 0.1843 | 0.3573 | 0.0165 | 0.793 |
| 110 | 13.17 | 0.0035 | 0.0093 | 0.0185 | 0.0000 | 17.1 |
| 111 | 13.52 | 0.0049 | 0.0125 | 0.0247 | 0.0000 | 12.7 |
| 112 | 13.78 | 0.1370 | 0.4288 | 0.8689 | 0.0722 | 0.318 |
| 113 | 14.22 | 0.0908 | 0.2637 | 0.5383 | 0.0012 | 0.601 |
| 114 | 14.27 | 0.1964 | 0.4648 | 0.9056 | 0.0001 | 0.342 |
| 115 | 14.56 | 0.1222 | 0.2790 | 0.5417 | 0.0077 | 0.555 |
| 116 | 14.73 | 0.0691 | 0.1695 | 0.3315 | 0.0000 | 0.939 |
| 117 | 14.83 | 0.1416 | 0.3545 | 0.6974 | 0.0034 | 0.445 |
| 118 | 14.97 | 0.1180 | 0.2977 | 0.5875 | 0.0007 | 0.533 |
| 119 | 15.10 | 0.1155 | 0.2623 | 0.5120 | 0.0001 | 0.606 |
| 120 | 15.32 | 0.0846 | 0.2274 | 0.4543 | 0.0000 | 0.700 |
| 121 | 15.45 | 0.1245 | 0.3135 | 0.6187 | 0.0000 | 0.508 |
| 122 | 16.05 | 0.2085 | 0.4953 | 0.9574 | 0.0002 | 0.321 |
| 123 | 17.01 | 0.0641 | 0.1475 | 0.2852 | 0.0016 | 1.07 |
| 124 | 17.15 | 0.0734 | 0.1679 | 0.3246 | 0.0015 | 0.940 |
| 125 | 17.26 | 0.0515 | 0.1262 | 0.2470 | 0.0000 | 1.26 |
| 126 | 17.38 | 0.0628 | 0.1275 | 0.2410 | 0.0008 | 1.24 |
| 127 | 17.53 | 0.0998 | 0.2232 | 0.4296 | 0.0001 | 0.713 |
| 128 | 17.59 | 0.0724 | 0.1554 | 0.2962 | 0.0000 | 1.02 |
| 129 | 17.65 | 0.0719 | 0.1612 | 0.3104 | 0.0003 | 0.986 |
| 130 | 17.76 | 0.0619 | 0.1268 | 0.2399 | 0.0001 | 1.25 |
| 131 | 17.99 | 0.0267 | 0.0640 | 0.1242 | 0.0000 | 2.49 |
| 132 | 18.07 | 0.0479 | 0.1187 | 0.2313 | 0.0002 | 1.34 |
| 133 | 18.35 | 0.0334 | 0.0879 | 0.1729 | 0.0002 | 1.81 |
| 134 | 18.40 | 0.1093 | 0.2146 | 0.4016 | 0.0000 | 0.742 |
| 135 | 18.53 | 0.0863 | 0.2023 | 0.3899 | 0.0000 | 0.787 |
| 136 | 18.92 | 0.0032 | 0.0111 | 0.0299 | 0.0102 | 7.46 |
| 137 | 19.07 | 0.0037 | 0.0267 | 0.1030 | 0.0000 | 5.95 |
| 138 | 19.18 | 0.0247 | 0.0692 | 0.1506 | 0.0006 | 2.28 |
| 139 | 19.24 | 0.0113 | 0.0491 | 0.1571 | 0.0018 | 3.13 |
| 140 | 19.88 | 0.0718 | 0.1640 | 0.3136 | 0.0000 | 0.970 |
| 141 | 20.04 | 0.0315 | 0.0647 | 0.1225 | 0.0000 | 2.46 |
| 142 | 20.37 | 0.0595 | 0.1511 | 0.2986 | 0.0000 | 1.05 |
| 143 | 20.92 | 0.1840 | 0.2823 | 0.4961 | 0.1583 | 0.361 |
| 144 | 21.58 | 0.1000 | 0.2056 | 0.3858 | 0.0000 | 0.774 |
| 145 | 22.31 | 0.0860 | 0.1595 | 0.2920 | 0.0000 | 0.998 |
| 146 | 24.06 | 0.0412 | 0.0725 | 0.1306 | 0.0000 | 2.20 |
| 147 | 27.59 | 0.0004 | 0.0021 | 0.0059 | 0.0000 | 73.5 |
| 148 | 38.01 | 1.2948 | 1.4476 | 2.0738 | 0.0000 | 0.110 |
| 149 | 38.26 | 0.1378 | 0.2182 | 0.3716 | 0.0000 | 0.729 |
| 150 | 38.84 | 0.0448 | 0.0861 | 0.1551 | 0.0000 | 1.85 |

Over the whole mesh at 300 K, with the branches numbered by frequency and the means weighted by heat capacity:

| Branch | Mean THz | Heat capacity (kJ/(m³ K)) | Mean speed (km/s) | Mean width (THz) | Particle conductivity (mW/(m K)) |
| --- | --- | --- | --- | --- | --- |
| 1 | 0.57 | 18.8 | 0.823 | 0.1154 | 13.7 |
| 2 | 0.69 | 18.8 | 0.786 | 0.1011 | 18.6 |
| 3 | 0.82 | 18.8 | 0.622 | 0.1323 | 7.3 |
| 4 | 0.93 | 19.0 | 0.366 | 0.1530 | 1.2 |
| 5 | 1.02 | 19.0 | 0.337 | 0.1662 | 0.9 |
| 6 | 1.10 | 19.0 | 0.341 | 0.1751 | 0.9 |
| 7 | 1.20 | 19.0 | 0.401 | 0.1753 | 1.1 |
| 8 | 1.29 | 19.0 | 0.317 | 0.1904 | 0.7 |
| 9 | 1.37 | 19.0 | 0.331 | 0.2026 | 0.7 |
| 10 | 1.43 | 19.0 | 0.276 | 0.2193 | 0.4 |
| 11 | 1.49 | 19.0 | 0.303 | 0.2417 | 0.5 |
| 12 | 1.55 | 19.0 | 0.302 | 0.2306 | 0.5 |
| 13 | 1.62 | 19.0 | 0.268 | 0.2439 | 0.4 |
| 14 | 1.68 | 19.0 | 0.264 | 0.2465 | 0.4 |
| 15 | 1.74 | 18.9 | 0.282 | 0.2462 | 0.4 |
| 16 | 1.81 | 18.9 | 0.219 | 0.2542 | 0.2 |
| 17 | 1.87 | 18.9 | 0.249 | 0.2756 | 0.3 |
| 18 | 1.93 | 18.9 | 0.257 | 0.2960 | 0.3 |
| 19 | 1.98 | 18.9 | 0.250 | 0.2976 | 0.3 |
| 20 | 2.05 | 18.9 | 0.292 | 0.3084 | 0.3 |
| 21 | 2.11 | 18.9 | 0.213 | 0.3110 | 0.2 |
| 22 | 2.17 | 18.9 | 0.222 | 0.3192 | 0.2 |
| 23 | 2.23 | 18.9 | 0.208 | 0.3342 | 0.2 |
| 24 | 2.29 | 18.9 | 0.215 | 0.3280 | 0.2 |
| 25 | 2.36 | 18.8 | 0.216 | 0.3268 | 0.2 |
| 26 | 2.41 | 18.8 | 0.179 | 0.3021 | 0.2 |
| 27 | 2.46 | 18.8 | 0.190 | 0.3244 | 0.1 |
| 28 | 2.53 | 18.8 | 0.175 | 0.3502 | 0.1 |
| 29 | 2.58 | 18.8 | 0.145 | 0.3255 | 0.1 |
| 30 | 2.65 | 18.8 | 0.193 | 0.3684 | 0.1 |
| 31 | 2.71 | 18.8 | 0.187 | 0.4113 | 0.1 |
| 32 | 2.77 | 18.8 | 0.197 | 0.4013 | 0.1 |
| 33 | 2.82 | 18.8 | 0.213 | 0.4064 | 0.1 |
| 34 | 2.89 | 18.7 | 0.184 | 0.3931 | 0.1 |
| 35 | 2.95 | 18.7 | 0.200 | 0.4097 | 0.1 |
| 36 | 3.01 | 18.7 | 0.194 | 0.4347 | 0.1 |
| 37 | 3.07 | 18.7 | 0.154 | 0.4833 | 0.1 |
| 38 | 3.12 | 18.7 | 0.175 | 0.4839 | 0.1 |
| 39 | 3.17 | 18.7 | 0.188 | 0.4767 | 0.1 |
| 40 | 3.21 | 18.7 | 0.236 | 0.4627 | 0.2 |
| 41 | 3.28 | 18.6 | 0.248 | 0.4372 | 0.2 |
| 42 | 3.35 | 18.6 | 0.263 | 0.4510 | 0.2 |
| 43 | 3.41 | 18.6 | 0.221 | 0.4425 | 0.1 |
| 44 | 3.47 | 18.6 | 0.232 | 0.4466 | 0.2 |
| 45 | 3.53 | 18.6 | 0.203 | 0.4443 | 0.1 |
| 46 | 3.62 | 18.5 | 0.226 | 0.4952 | 0.1 |
| 47 | 3.74 | 18.5 | 0.221 | 0.4622 | 0.1 |
| 48 | 3.82 | 18.5 | 0.170 | 0.4490 | 0.1 |
| 49 | 3.97 | 18.4 | 0.231 | 0.4367 | 0.2 |
| 50 | 4.12 | 18.4 | 0.197 | 0.5727 | 0.1 |
| 51 | 4.19 | 18.4 | 0.167 | 0.5601 | 0.1 |
| 52 | 4.27 | 18.3 | 0.171 | 0.4781 | 0.1 |
| 53 | 4.58 | 18.2 | 0.235 | 0.8301 | 0.1 |
| 54 | 4.69 | 18.2 | 0.239 | 0.6431 | 0.1 |
| 55 | 5.01 | 18.1 | 0.138 | 0.9465 | 0.0 |
| 56 | 5.17 | 18.0 | 0.218 | 0.6522 | 0.1 |
| 57 | 5.30 | 18.0 | 0.233 | 0.5847 | 0.1 |
| 58 | 5.45 | 17.9 | 0.189 | 0.7215 | 0.1 |
| 59 | 5.78 | 17.8 | 0.342 | 0.7365 | 0.2 |
| 60 | 5.89 | 17.7 | 0.241 | 0.6882 | 0.1 |
| 61 | 5.99 | 17.7 | 0.272 | 0.5983 | 0.2 |
| 62 | 6.08 | 17.6 | 0.271 | 0.6811 | 0.1 |
| 63 | 6.18 | 17.6 | 0.217 | 0.4794 | 0.1 |
| 64 | 6.28 | 17.5 | 0.183 | 0.4385 | 0.1 |
| 65 | 6.36 | 17.5 | 0.137 | 0.4068 | 0.1 |
| 66 | 6.42 | 17.5 | 0.203 | 0.3798 | 0.1 |
| 67 | 6.50 | 17.4 | 0.181 | 0.4595 | 0.1 |
| 68 | 6.57 | 17.4 | 0.225 | 0.4146 | 0.2 |
| 69 | 6.68 | 17.4 | 0.231 | 0.4026 | 0.1 |
| 70 | 6.79 | 17.3 | 0.175 | 0.4352 | 0.1 |
| 71 | 6.86 | 17.3 | 0.156 | 0.4130 | 0.1 |
| 72 | 6.94 | 17.2 | 0.132 | 0.3681 | 0.1 |
| 73 | 7.00 | 17.2 | 0.169 | 0.5010 | 0.1 |
| 74 | 7.09 | 17.2 | 0.246 | 0.5245 | 0.1 |
| 75 | 7.22 | 17.1 | 0.101 | 0.4380 | 0.0 |
| 76 | 7.27 | 17.1 | 0.107 | 0.3822 | 0.0 |
| 77 | 7.35 | 17.0 | 0.136 | 0.4545 | 0.0 |
| 78 | 7.42 | 17.0 | 0.134 | 0.4152 | 0.0 |
| 79 | 7.49 | 16.9 | 0.118 | 0.3849 | 0.0 |
| 80 | 7.54 | 16.9 | 0.129 | 0.4365 | 0.0 |
| 81 | 7.70 | 16.8 | 0.213 | 0.5548 | 0.1 |
| 82 | 7.85 | 16.8 | 0.232 | 0.4385 | 0.1 |
| 83 | 7.94 | 16.7 | 0.236 | 0.4144 | 0.1 |
| 84 | 8.07 | 16.6 | 0.246 | 0.4231 | 0.2 |
| 85 | 8.18 | 16.6 | 0.152 | 0.3814 | 0.1 |
| 86 | 8.27 | 16.5 | 0.221 | 0.4691 | 0.1 |
| 87 | 8.42 | 16.4 | 0.069 | 0.3989 | 0.0 |
| 88 | 8.53 | 16.4 | 0.099 | 0.3730 | 0.0 |
| 89 | 8.58 | 16.3 | 0.095 | 0.3866 | 0.0 |
| 90 | 8.63 | 16.3 | 0.093 | 0.3991 | 0.0 |
| 91 | 8.70 | 16.3 | 0.091 | 0.3664 | 0.0 |
| 92 | 8.83 | 16.2 | 0.089 | 0.3927 | 0.0 |
| 93 | 8.89 | 16.2 | 0.124 | 0.4248 | 0.0 |
| 94 | 8.98 | 16.1 | 0.185 | 0.4331 | 0.1 |
| 95 | 9.05 | 16.1 | 0.151 | 0.5885 | 0.0 |
| 96 | 9.12 | 16.0 | 0.112 | 0.6433 | 0.0 |
| 97 | 9.35 | 15.9 | 0.087 | 0.9941 | 0.0 |
| 98 | 9.59 | 15.7 | 0.255 | 0.6122 | 0.1 |
| 99 | 9.88 | 15.6 | 0.119 | 0.5126 | 0.0 |
| 100 | 10.03 | 15.5 | 0.163 | 0.5886 | 0.0 |
| 101 | 10.28 | 15.3 | 0.169 | 0.2592 | 0.1 |
| 102 | 10.37 | 15.2 | 0.142 | 0.2960 | 0.1 |
| 103 | 10.52 | 15.1 | 0.311 | 0.3194 | 0.3 |
| 104 | 11.08 | 14.8 | 0.237 | 0.6625 | 0.1 |
| 105 | 11.84 | 14.3 | 0.023 | 0.1570 | 0.0 |
| 106 | 11.90 | 14.2 | 0.049 | 0.2107 | 0.0 |
| 107 | 12.25 | 14.0 | 0.065 | 0.3869 | 0.0 |
| 108 | 12.45 | 13.8 | 0.063 | 0.3564 | 0.0 |
| 109 | 12.68 | 13.7 | 0.116 | 0.2364 | 0.1 |
| 110 | 13.17 | 13.3 | 0.004 | 0.0089 | 0.0 |
| 111 | 13.52 | 13.1 | 0.006 | 0.0099 | 0.0 |
| 112 | 13.84 | 12.9 | 0.404 | 0.4018 | 0.4 |
| 113 | 14.23 | 12.6 | 0.179 | 0.3558 | 0.1 |
| 114 | 14.34 | 12.5 | 0.230 | 0.3791 | 0.1 |
| 115 | 14.59 | 12.3 | 0.238 | 0.2892 | 0.2 |
| 116 | 14.78 | 12.2 | 0.149 | 0.2384 | 0.1 |
| 117 | 14.89 | 12.1 | 0.336 | 0.3353 | 0.3 |
| 118 | 15.03 | 12.0 | 0.220 | 0.3023 | 0.1 |
| 119 | 15.16 | 11.9 | 0.345 | 0.2930 | 0.3 |
| 120 | 15.38 | 11.8 | 0.218 | 0.2755 | 0.1 |
| 121 | 15.49 | 11.7 | 0.190 | 0.2498 | 0.1 |
| 122 | 16.06 | 11.3 | 0.095 | 0.4778 | 0.0 |
| 123 | 16.99 | 10.7 | 0.139 | 0.1484 | 0.1 |
| 124 | 17.19 | 10.5 | 0.181 | 0.2089 | 0.1 |
| 125 | 17.31 | 10.4 | 0.182 | 0.1520 | 0.2 |
| 126 | 17.40 | 10.4 | 0.238 | 0.1425 | 0.3 |
| 127 | 17.51 | 10.3 | 0.172 | 0.1690 | 0.1 |
| 128 | 17.63 | 10.2 | 0.215 | 0.1475 | 0.3 |
| 129 | 17.70 | 10.2 | 0.116 | 0.1056 | 0.1 |
| 130 | 17.83 | 10.1 | 0.441 | 0.1222 | 1.2 |
| 131 | 18.03 | 10.0 | 0.174 | 0.0855 | 0.3 |
| 132 | 18.13 | 9.9 | 0.310 | 0.1272 | 0.6 |
| 133 | 18.37 | 9.7 | 0.094 | 0.0980 | 0.1 |
| 134 | 18.46 | 9.7 | 0.177 | 0.1178 | 0.2 |
| 135 | 18.71 | 9.5 | 0.517 | 0.2145 | 1.0 |
| 136 | 18.92 | 9.4 | 0.033 | 0.0315 | 0.0 |
| 137 | 19.08 | 9.2 | 0.019 | 0.0543 | 0.0 |
| 138 | 19.19 | 9.2 | 0.113 | 0.0592 | 0.1 |
| 139 | 19.26 | 9.1 | 0.199 | 0.0727 | 0.4 |
| 140 | 19.94 | 8.7 | 0.240 | 0.1413 | 0.3 |
| 141 | 20.18 | 8.5 | 0.502 | 0.1068 | 1.6 |
| 142 | 20.38 | 8.4 | 0.067 | 0.1323 | 0.0 |
| 143 | 20.94 | 8.1 | 0.139 | 0.4082 | 0.0 |
| 144 | 21.78 | 7.6 | 0.632 | 0.3530 | 0.7 |
| 145 | 22.50 | 7.1 | 0.722 | 0.3960 | 0.8 |
| 146 | 24.19 | 6.2 | 0.446 | 0.4129 | 0.3 |
| 147 | 27.59 | 4.6 | 0.006 | 0.0021 | 0.0 |
| 148 | 38.08 | 1.6 | 0.208 | 1.1604 | 0.0 |
| 149 | 38.33 | 1.6 | 0.314 | 1.3116 | 0.0 |
| 150 | 38.92 | 1.5 | 0.255 | 1.0072 | 0.0 |

The heat capacity comes to 2.31 MJ/(m³ K), and the last column to 0.0683 W/(m K). The mean mode moves at 0.22 km/s and has a width of 0.38 THz, against a mean spacing between branches of 39.02/150 = 0.26 THz. Weighted by the particle conductivity, the median speed is 1.11 km/s, the median lifetime 1.7 ps and the median mean free path 1.5 nm.

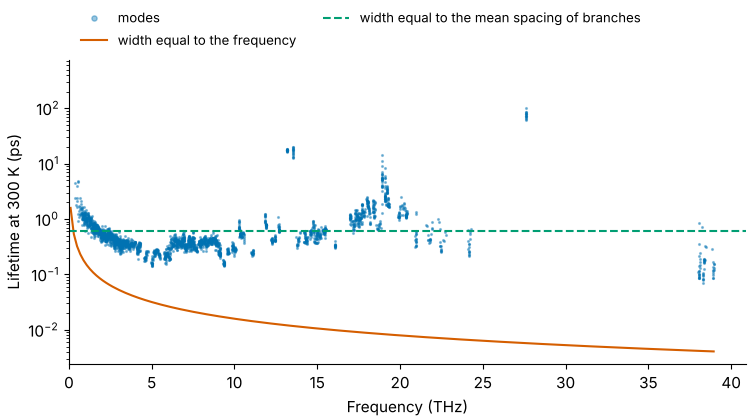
The lifetimes at 300 K of 2,500 modes of S74, picked at random from the mesh's distinct wave vectors. Modes below the dashed line overlap their neighbours, as do some above it where branches crowd. Below the solid line a mode would hardly oscillate, and none of those drawn lies there.

#### The conductivity

Conductivities are in W/(m K). x, y and z are the Cartesian axes in which the conventional cell's unit vectors are a = (1.000, 0.000, 0.000), b = (−0.167, 0.986, 0.000), c = (−0.367, −0.360, 0.858).

| T (K) | xx | yy | zz | yz | xz | xy | Mean as particles | Mean between branches | Mean in total | Width ÷ frequency, capped at 100%, mean by heat capacity |
| --- | --- | --- | --- | --- | --- | --- | --- | --- | --- | --- |
| 50 | 0.323 | 0.410 | 0.670 | −0.033 | 0.031 | 0.006 | 0.386 | 0.081 | 0.468 | 2.0% |
| 100 | 0.277 | 0.319 | 0.456 | −0.014 | 0.013 | 0.018 | 0.176 | 0.175 | 0.351 | 3.9% |
| 150 | 0.300 | 0.329 | 0.434 | −0.008 | 0.007 | 0.028 | 0.119 | 0.235 | 0.354 | 5.4% |
| 200 | 0.328 | 0.349 | 0.439 | −0.006 | 0.004 | 0.034 | 0.093 | 0.279 | 0.372 | 6.6% |
| 300 | 0.374 | 0.387 | 0.461 | −0.003 | 0.002 | 0.041 | 0.068 | 0.339 | 0.407 | 9.1% |
| 400 | 0.407 | 0.417 | 0.483 | −0.001 | 0.000 | 0.044 | 0.055 | 0.381 | 0.436 | 11.5% |
| 500 | 0.434 | 0.442 | 0.503 | −0.001 | −0.001 | 0.046 | 0.045 | 0.414 | 0.460 | 14.0% |
| 600 | 0.457 | 0.463 | 0.521 | −0.001 | −0.002 | 0.047 | 0.039 | 0.441 | 0.480 | 16.5% |
| 750 | 0.486 | 0.490 | 0.545 | −0.001 | −0.004 | 0.048 | 0.032 | 0.475 | 0.507 | 20.3% |
| 900 | 0.511 | 0.515 | 0.566 | −0.002 | −0.005 | 0.048 | 0.027 | 0.504 | 0.531 | 24.1% |

At 300 K the principal values are 0.339, 0.422 and 0.461, and the terms between branches give 83% of the mean. From 300 to 600 K the mean goes as T to the power 0.24, where particles with a classical heat capacity would give −1. The value at 50 K hangs on few modes, and is the least sure.

With the heat capacity C, the mean conductivity gives the diffusivity κ/C, which sets how fast a change of temperature spreads, and the effusivity √(κC), which sets how much heat a surface takes up.

| T (K) | κ (W/(m K)) | C (MJ/(m³ K)) | Diffusivity (mm²/s) | Effusivity (W √s/(m² K)) |
| --- | --- | --- | --- | --- |
| 100 | 0.351 | 1.28 | 0.274 | 670 |
| 300 | 0.407 | 2.31 | 0.176 | 970 |
| 600 | 0.480 | 2.68 | 0.179 | 1130 |

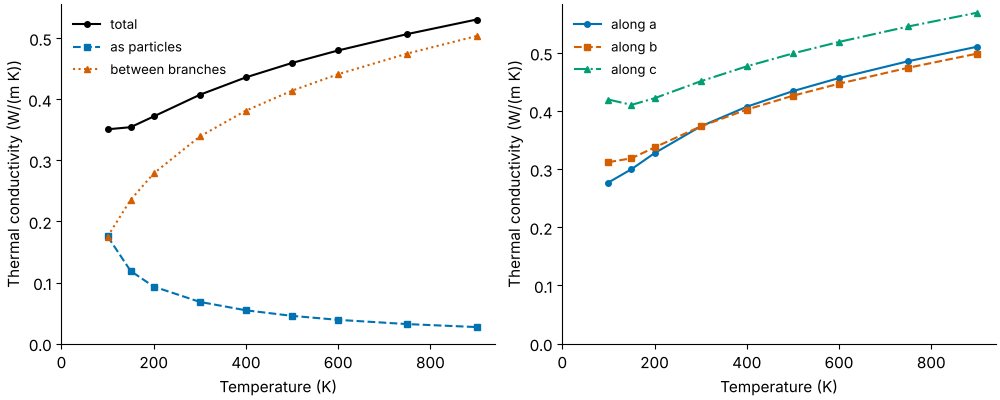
The lattice's thermal conductivity of S74, from the first run (on a mesh, with Lorentzian lines), as the mean over directions with its two parts (left), and in total along the conventional cell's axes (right).

#### Which phonons carry it

| Frequency (THz) | Particle conductivity at 300 K (mW/(m K)) |
| --- | --- |
| 0.00 to 1.95 | 48.4 |
| 1.95 to 3.90 | 4.4 |
| 3.90 to 5.85 | 1.1 |
| 5.85 to 7.80 | 1.9 |
| 7.80 to 9.75 | 1.1 |
| 9.75 to 11.70 | 0.7 |
| 11.70 to 13.65 | 0.1 |
| 13.65 to 15.60 | 1.9 |
| 15.60 to 17.55 | 0.8 |
| 17.55 to 19.50 | 4.2 |
| 19.50 to 21.45 | 1.9 |
| 21.45 to 23.41 | 1.5 |
| 23.41 to 25.36 | 0.3 |
| 25.36 to 27.31 | 0.0 |
| 27.31 to 29.26 | 0.0 |
| 29.26 to 31.21 | 0.0 |
| 31.21 to 33.16 | 0.0 |
| 33.16 to 35.11 | 0.0 |
| 35.11 to 37.06 | 0.0 |
| 37.06 to 39.01 | 0.0 |

| Mean free path up to (nm) | Share of the particle conductivity |
| --- | --- |
| 0.060 | 1.7% |
| 0.12 | 8.3% |
| 0.24 | 18.9% |
| 0.48 | 30.2% |
| 0.96 | 42.3% |
| 1.9 | 52.2% |
| 3.9 | 61.0% |
| 7.7 | 89.5% |

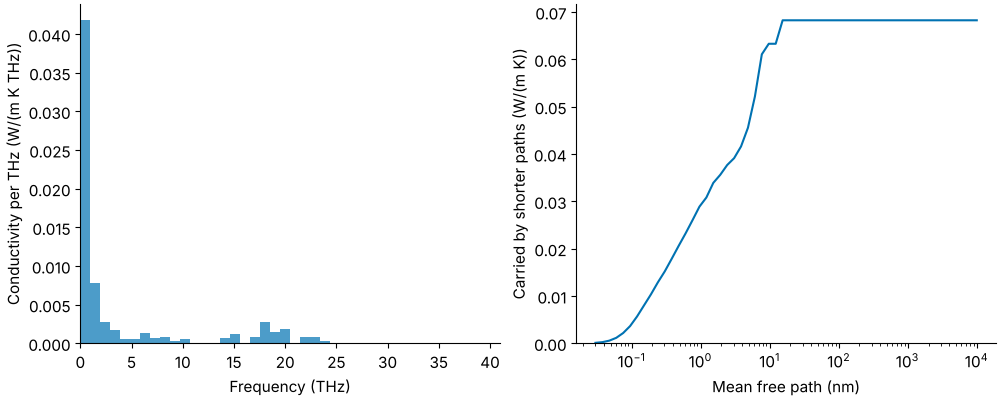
Which phonons of S74 carry the particle part of the conductivity at 300 K, by frequency (left) and accumulated over mean free path (right). Half of it comes from under 0.7 THz, and half from paths shorter than 1.5 nm.

Walls a distance L apart add a rate of about v/L to each mode. This is the mean conductivity with them, taking the terms between branches as unchanged, beside that of an isotopically pure crystal.

| T (K) | Large crystal | L = 10 nm | L = 30 nm | L = 100 nm | L = 1,000 nm | No isotopes |
| --- | --- | --- | --- | --- | --- | --- |
| 100 | 0.351 | 0.272 | 0.305 | 0.331 | 0.348 | 0.351 |
| 300 | 0.407 | 0.393 | 0.401 | 0.405 | 0.407 | 0.410 |
| 600 | 0.480 | 0.475 | 0.478 | 0.479 | 0.480 | 0.482 |

#### Convergence

At 300 K, as means over directions in W/(m K):

| Run | Wave vectors | Range of the constants (Å) | As particles | Between branches | Total |
| --- | --- | --- | --- | --- | --- |
| Main | 80 | 5.32 | 0.068 | 0.339 | 0.407 |
| Coarser mesh | 36 | 5.32 | 0.056 | 0.337 | 0.393 |
| Coarser mesh and shorter range | 36 | 4.36 | 0.062 | 0.333 | 0.395 |

The runs' differences give an error bar on the mean at 300 K. Where the finer mesh gives more, what a mesh misses is taken to go as its spacing.

| Source | Arithmetic | Change (W/(m K)) |
| --- | --- | --- |
| Mesh, carried on to an endless one | (0.407 − 0.393)/(∛(80/36) − 1) | 0.046 |
| Range of the constants | 0.395 − 0.393 | 0.002 |

The root of the sum of their squares is 0.046 W/(m K).

A finite mesh misses the longest sound waves, and relaxation times treat collisions that keep the crystal momentum as if they resisted the flow. Both tend to make the value too low, and leaving out four-phonon scattering and defects makes it too high.

### The polymorph's values

At 300 K the mean is 0.41 ± 0.05 W/(m K). That bar is the mean's alone, and covers the mesh and the range of the third-order constants, but those constants weren't tested against DFT for S74. It doesn't cover the harmonic supercell's size, four-phonon scattering, the shift of frequencies with temperature or defects, which may matter more.

At 300 K S74 conducts 0.374, 0.374 and 0.451 W/(m K) along its conventional axes a, b and c. Half of its particle part comes from mean free paths under 1.5 nm, and grains of 30 nm would bring the mean down to 0.401 W/(m K).

In S74 the modes' widths at 300 K average 9% of their frequencies, counting none as over 100%, and modes wider than their frequency hold 0.0% of the heat capacity. The theory takes the widths to be small, so the value is far rougher than its bar. With the force constants interpolated between the supercell's own wave vectors, S74 has imaginary modes down to 0.19i THz, which are left out of any sum that meets them. At q = (−1/10, −1/10, 1/10) in the conventional cell's reciprocal axes, interpolation gives 0.19i THz, and a supercell that holds that wave vector gives 0.22 THz. So that mode is an artefact of the interpolation. The potential has no spins, so magnetic order, its heat capacity and its coupling to the lattice are left out. In S74 63% of the rms force at 600 K isn't harmonic, so its values at that temperature and above are rough. For Na in S74 64% of the rms force isn't harmonic at 300 K, so that element's motion is rough from there. No separate long-range electric term is added to the phonons, so the splitting of longitudinal from transverse optical modes is missing at Γ and rough near it. The values are for a perfect crystal, and assume that the phase survives at each temperature.

The terms between branches here have Lorentzian lines, which overstate the pairs of modes that lie far apart in frequency. A rough test took the modes as damped oscillators instead, with 16 wave vectors, a small supercell and the widths found before. At 300 K it lowers the mean conductivity of S74 by 18%, or 20% in the worst direction. So the values with Lorentzians are probably too high by about that much, which their bars don't cover.

## Inelastic neutron scattering of polymorph S74

The phonons here are calculated in the learned interatomic potential that was used for the structure search.

A neutron that creates a phonon loses that phonon's energy, so the scattering at each momentum transfer Q maps the spectrum. For one mode of angular frequency ω and eigenvector e, the strength is |Σ b·exp(−Q·U·Q/2)·(Q·e)/√m|²·(n + 1)·ħ/(2ω). Σ runs over the primitive cell's N atoms, b is the natural element's coherent scattering length in pymatgen's table, U the atom's mean square displacement, m its mass and n the mode's occupation. The dynamical matrix is taken at Q with the atoms' positions in its phases, so e already holds the phase factor through which the atoms interfere. S(Q, E) is the sum of the strengths in an energy bin, averaged over the directions of Q, and divided by N and by the bin's width. Modes under 0.1 THz are left out.

### Polymorph S74

The phonons are the learned potential's, from a supercell of 2800 atoms. In each of 40 shells of Q, 0.25 1/Å thick, 100 vectors were drawn at random. The table gives S(Q, E) in thousandths of fm² per meV and atom, averaged over ranges of Q in 1/Å. Empty rows are skipped. Below the optical modes the scattering comes from few of the vectors, and is the least sure. Warming fills the low modes, but its thermal factor also weakens every one-phonon line, so the warm spectrum can lie under the cold one at high energies.

| Energy (meV) | 20 K, Q 0 to 2 | 20 K, Q 2 to 4 | 20 K, Q 4 to 6 | 20 K, Q 6 to 8 | 20 K, Q 8 to 10 | 300 K, Q 2 to 10 |
| --- | --- | --- | --- | --- | --- | --- |
| 0.0 to 2.6 | 2.3 | 33.1 | 82.6 | 127.6 | 235.8 | 442.0 |
| 2.6 to 5.2 | 7.7 | 84.1 | 205.7 | 357.9 | 484.9 | 635.9 |
| 5.2 to 7.7 | 8.3 | 78.1 | 197.6 | 334.3 | 478.1 | 396.2 |
| 7.7 to 10.3 | 7.2 | 67.5 | 166.0 | 283.1 | 395.1 | 253.3 |
| 10.3 to 12.9 | 5.9 | 61.0 | 142.0 | 246.0 | 348.5 | 173.4 |
| 12.9 to 15.5 | 3.8 | 41.0 | 95.0 | 161.4 | 227.4 | 107.4 |
| 15.5 to 18.1 | 2.4 | 20.1 | 48.5 | 82.1 | 111.6 | 47.5 |
| 18.1 to 20.7 | 0.6 | 5.0 | 12.5 | 21.2 | 27.8 | 11.1 |
| 20.7 to 23.2 | 1.2 | 9.6 | 22.3 | 39.4 | 53.7 | 20.2 |
| 23.2 to 25.8 | 1.8 | 12.3 | 29.0 | 49.8 | 74.5 | 22.9 |
| 25.8 to 28.4 | 3.2 | 19.5 | 47.8 | 80.3 | 110.7 | 32.9 |
| 28.4 to 31.0 | 2.7 | 19.2 | 45.6 | 78.6 | 101.8 | 28.8 |
| 31.0 to 33.6 | 1.8 | 12.1 | 29.7 | 51.3 | 67.9 | 19.7 |
| 33.6 to 36.1 | 2.3 | 15.6 | 38.3 | 65.1 | 88.5 | 24.5 |
| 36.1 to 38.7 | 2.6 | 10.9 | 28.4 | 51.0 | 67.4 | 18.2 |
| 38.7 to 41.3 | 0.9 | 3.7 | 9.7 | 16.9 | 22.9 | 6.4 |
| 41.3 to 43.9 | 1.5 | 5.9 | 16.3 | 26.8 | 39.9 | 10.1 |
| 43.9 to 46.5 | 0.4 | 1.5 | 4.1 | 7.0 | 10.2 | 2.8 |
| 46.5 to 49.1 | 0.3 | 1.3 | 3.7 | 6.9 | 8.6 | 1.6 |
| 49.1 to 51.6 | 1.2 | 3.9 | 12.1 | 21.7 | 27.8 | 6.6 |
| 51.6 to 54.2 | 0.3 | 1.3 | 3.5 | 6.6 | 7.8 | 1.8 |
| 54.2 to 56.8 | 0.5 | 2.6 | 7.3 | 11.3 | 14.1 | 2.1 |
| 56.8 to 59.4 | 0.3 | 3.5 | 8.9 | 14.0 | 21.2 | 5.2 |
| 59.4 to 62.0 | 0.5 | 3.6 | 11.1 | 17.2 | 25.5 | 6.4 |
| 62.0 to 64.6 | 0.5 | 4.8 | 11.9 | 20.8 | 30.4 | 7.9 |
| 64.6 to 67.1 | 0.2 | 1.2 | 2.8 | 5.2 | 7.6 | 1.5 |
| 69.7 to 72.3 | 0.7 | 4.2 | 10.9 | 17.9 | 28.4 | 6.8 |
| 72.3 to 74.9 | 0.7 | 5.3 | 14.0 | 23.6 | 33.4 | 8.1 |
| 74.9 to 77.5 | 0.7 | 3.0 | 8.3 | 14.1 | 20.0 | 4.6 |
| 77.5 to 80.0 | 0.7 | 2.8 | 13.0 | 17.8 | 25.3 | 4.5 |
| 80.0 to 82.6 | 0.1 | 0.6 | 1.4 | 2.7 | 4.0 | 0.9 |
| 82.6 to 85.2 | 0.5 | 1.4 | 4.5 | 8.1 | 10.6 | 2.7 |
| 85.2 to 87.8 | 0.2 | 0.9 | 1.9 | 3.7 | 5.3 | 1.1 |
| 87.8 to 90.4 | 0.1 | 0.5 | 1.0 | 2.0 | 2.8 | 0.8 |
| 90.4 to 93.0 | 0.1 | 0.5 | 1.0 | 2.3 | 2.5 | 0.8 |
| 93.0 to 95.5 | 0.0 | 0.3 | 0.6 | 1.3 | 1.6 | 0.5 |
| 98.1 to 100.7 | 0.1 | 0.7 | 1.1 | 2.6 | 3.4 | 1.0 |
| 100.7 to 103.3 | 0.0 | 0.0 | 0.0 | 0.0 | 0.1 | 0.0 |
| 113.6 to 116.2 | 0.2 | 0.5 | 2.1 | 2.8 | 3.6 | 0.6 |
| 154.9 to 157.5 | 0.1 | 0.7 | 1.2 | 2.6 | 3.9 | 0.5 |
| 157.5 to 160.1 | 0.1 | 2.0 | 2.8 | 6.1 | 9.2 | 1.5 |
| 160.1 to 162.7 | 0.1 | 1.5 | 2.1 | 4.3 | 6.2 | 1.1 |

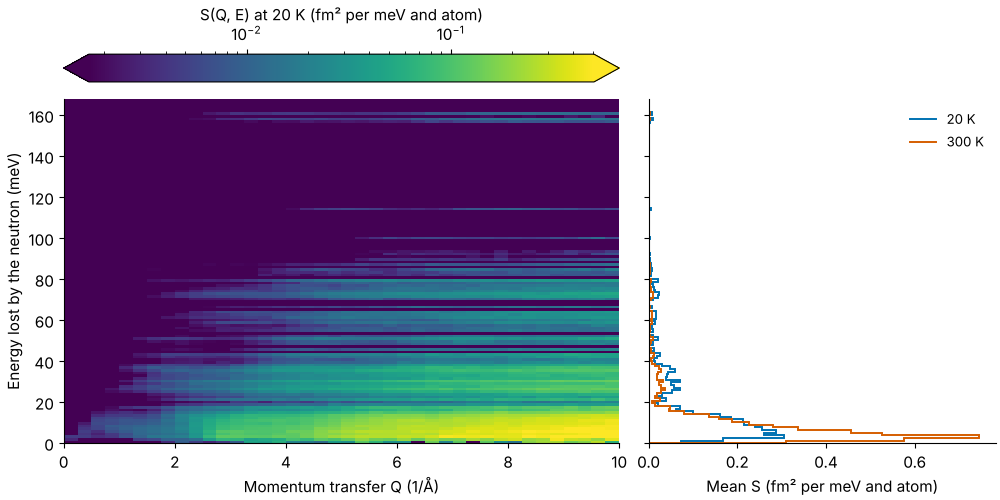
The coherent one-phonon scattering by a powder of S74 at 20 K (left, on a logarithmic scale), and its mean over Q from 2 to 10 1/Å at two temperatures (right). The speckle comes from sampling 100 vectors in each shell of Q.

These are the peaks of the mean spectrum at 20 K. A peak is a bin, 1.29 meV wide, that stands over three combined standard errors above the dip between it and any higher one. The search starts after the first bin that lies wholly above 0.1 THz, and at most the ten highest are listed.

| Energy (meV) | THz | S (fm² per meV and atom) | Standard error of S over ten batches of directions |
| --- | --- | --- | --- |
| 3.2 | 0.78 | 0.3054 | ±0.0034 |
| 5.8 | 1.40 | 0.2883 | ±0.0032 |
| 17.4 | 4.21 | 0.0699 | ±0.0008 |
| 21.3 | 5.15 | 0.0393 | ±0.0007 |
| 26.5 | 6.40 | 0.0718 | ±0.0007 |
| 30.3 | 7.34 | 0.0718 | ±0.0008 |
| 35.5 | 8.58 | 0.0592 | ±0.0008 |
| 43.2 | 10.46 | 0.0248 | ±0.0004 |
| 51.0 | 12.33 | 0.0218 | ±0.0004 |
| 72.9 | 17.64 | 0.0240 | ±0.0002 |

### Limits

As a test, six supercells were drawn from the harmonic phonons' own distribution of displacements, with zero-point motion. This is the rms force that the harmonic constants miss in them, as a share of the whole, at the first of 100, 300 and 600 K where it passes 40%. The test's supercell is smaller than the phonons', and has harmonic constants of its own. A large share need not shift an element's mean frequency much.

| T (K) | All atoms of S74 | C | F | Na | Si | Mn | Se | Pt | Pb |
| --- | --- | --- | --- | --- | --- | --- | --- | --- | --- |
| 300 | 39% | 27% | 44% | 64% | 23% | 30% | 43% | 24% | 40% |
| 600 | 63% | 31% | 68% | 90% | 36% | 36% | 45% | 30% | 74% |

The bars cover the sampling alone. Incoherent scattering, absorption, scattering by several phonons and the modes' widths are left out, as is which Q and E an instrument can reach. With the force constants interpolated between the supercell's own wave vectors, S74 has imaginary modes down to 0.19i THz, which are left out of any sum that meets them. At q = (−1/10, −1/10, 1/10) in the conventional cell's reciprocal axes, interpolation gives 0.19i THz, and a supercell that holds that wave vector gives 0.22 THz. So that mode is an artefact of the interpolation. In S74 63% of the rms force at 600 K isn't harmonic, so its values at that temperature and above are rough. For Na in S74 64% of the rms force isn't harmonic at 300 K, so that element's motion is rough from there. No separate long-range electric term is added to the phonons, so the splitting of longitudinal from transverse optical modes is missing at Γ and rough near it. The potential has no spins, and magnetic scattering is left out.

## Powder patterns and thermal motion of polymorph S74

DFT here is VASP in r²SCAN+rVV10.

The phonons here are calculated in the learned interatomic potential that was used for the structure search.

A powder pattern is how a laboratory would recognise the phase. The lines' places follow from the cell by Bragg's law, λ = 2d sin θ, and their strengths from the structure factor F = Σ f·exp(−2π² g·U·g)·exp(2πi g·r), summed over the atoms. Here g is the reciprocal vector of length 1/d, r an atom's place, U its tensor of mean square displacements, and f its scattering strength. For X-rays f starts at the atomic number and falls with sin θ/λ, and for neutrons it's a fixed length, which doesn't grow with the atomic number. Both come from standard tables for neutral, natural atoms. The wavelength is set to λ = 1.5406 Å (copper Kα₁) throughout.

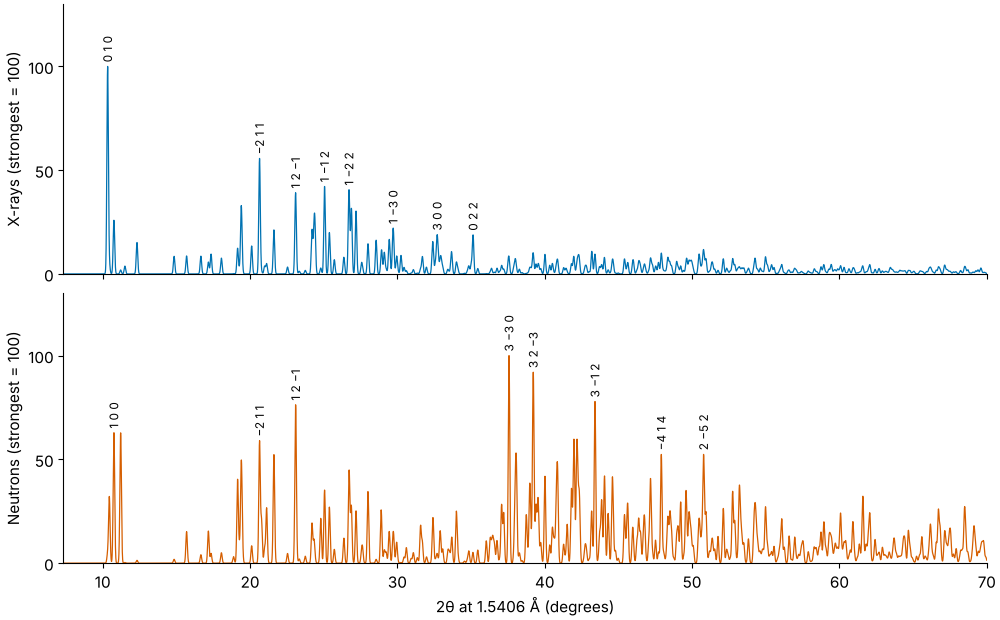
The calculated powder pattern of S74, for X-rays (top) and neutrons (bottom). Lines are given a full width of 0.12°, and some strong peaks are labelled, in the conventional cell of S74, by the reflection that adds the most at their top.

### Polymorph S74

DFT's static cell, in P1, has a = 9.130, b = 9.328 and c = 9.779 Å, with α = 107.5°, β = 111.4° and γ = 98.8°. The thermal strain comes from the learned potential's phonons in twelve strained cells. To first order it is the elastic compliance times Σ E·γ/V, where E is a mode's energy with its zero-point part, γ its Grüneisen tensor and V the volume. At 300 K that gives 1.90%, 1.08% and 0.72% along a, b and c. The cell then has a = 9.302, b = 9.428 and c = 9.849 Å, with α = 106.9°, β = 111.3° and γ = 100.3°, which is 3.3% larger in volume. The fractional coordinates are left as DFT's.

#### Thermal motion

An atom of mass m has U = Σ E·e·e*/(m·ω²), averaged over the mesh's wave vectors and summed over the branches, where E is a mode's energy with its zero-point part and e the atom's part of its eigenvector. These come from the learned potential's harmonic phonons, on a mesh of 8×6×6. A finite mesh misses a little of the longest waves' motion. At 300 K the distinct sites have the following, in Å², with B = 8π²U for the mean.

| Element and Wyckoff letter | x | y | z | Least U | Middle | Greatest | Mean U | B |
| --- | --- | --- | --- | --- | --- | --- | --- | --- |
| C a | 0.2448 | 0.4523 | 0.0296 | 0.0194 | 0.0242 | 0.0481 | 0.0305 | 2.41 |
| F a | 0.2673 | 0.0671 | 0.0269 | 0.0143 | 0.0245 | 0.0346 | 0.0245 | 1.93 |
| F a | 0.7088 | 0.3146 | 0.9129 | 0.0172 | 0.0504 | 0.0736 | 0.0471 | 3.72 |
| F a | 0.1671 | 0.5424 | 0.5126 | 0.0147 | 0.0241 | 0.0378 | 0.0256 | 2.02 |
| F a | 0.4553 | 0.9337 | 0.6929 | 0.0136 | 0.0336 | 0.0446 | 0.0306 | 2.41 |
| F a | 0.3663 | 0.3882 | 0.0604 | 0.0238 | 0.0395 | 0.0813 | 0.0482 | 3.80 |
| F a | 0.7815 | 0.0253 | 0.7887 | 0.0146 | 0.0214 | 0.0465 | 0.0275 | 2.17 |
| F a | 0.2281 | 0.1247 | 0.4225 | 0.0144 | 0.0449 | 0.0678 | 0.0424 | 3.35 |
| F a | 0.7498 | 0.3719 | 0.3206 | 0.0189 | 0.0224 | 0.0602 | 0.0338 | 2.67 |
| F a | 0.9806 | 0.5227 | 0.6712 | 0.0121 | 0.0255 | 0.0360 | 0.0245 | 1.93 |
| F a | 0.6020 | 0.8952 | 0.4253 | 0.0137 | 0.0241 | 0.0368 | 0.0249 | 1.96 |
| F a | 0.8127 | 0.7770 | 0.1451 | 0.0143 | 0.0215 | 0.0413 | 0.0257 | 2.03 |
| F a | 0.7284 | 0.6715 | 0.8210 | 0.0119 | 0.0299 | 0.0306 | 0.0241 | 1.90 |
| F a | 0.0017 | 0.7758 | 0.8531 | 0.0135 | 0.0281 | 0.0344 | 0.0253 | 2.00 |
| F a | 0.5133 | 0.8004 | 0.1009 | 0.0114 | 0.0324 | 0.0497 | 0.0312 | 2.46 |
| F a | 0.4866 | 0.1771 | 0.3474 | 0.0117 | 0.0371 | 0.0497 | 0.0328 | 2.59 |
| F a | 0.6449 | 0.6250 | 0.2777 | 0.0147 | 0.0247 | 0.0401 | 0.0265 | 2.09 |
| F a | 0.2473 | 0.8798 | 0.1797 | 0.0173 | 0.0208 | 0.0321 | 0.0234 | 1.85 |
| F a | 0.8975 | 0.5237 | 0.2040 | 0.0169 | 0.0231 | 0.0412 | 0.0271 | 2.14 |
| F a | 0.7802 | 0.0476 | 0.2915 | 0.0150 | 0.0266 | 0.0398 | 0.0271 | 2.14 |
| F a | 0.7808 | 0.6547 | 0.5948 | 0.0125 | 0.0233 | 0.0338 | 0.0232 | 1.83 |
| F a | 0.2656 | 0.5653 | 0.1619 | 0.0218 | 0.0468 | 0.0780 | 0.0489 | 3.86 |
| F a | 0.1027 | 0.3424 | 0.9727 | 0.0245 | 0.0300 | 0.0477 | 0.0341 | 2.69 |
| F a | 0.4134 | 0.7138 | 0.7857 | 0.0134 | 0.0258 | 0.0343 | 0.0245 | 1.94 |
| F a | 0.1746 | 0.8147 | 0.6813 | 0.0141 | 0.0227 | 0.0273 | 0.0213 | 1.69 |
| F a | 0.4460 | 0.6593 | 0.5251 | 0.0132 | 0.0365 | 0.0462 | 0.0320 | 2.52 |
| F a | 0.2010 | 0.7678 | 0.4223 | 0.0135 | 0.0396 | 0.0512 | 0.0348 | 2.75 |
| F a | 0.0086 | 0.0250 | 0.1059 | 0.0135 | 0.0314 | 0.0920 | 0.0456 | 3.60 |
| F a | 0.8588 | 0.2514 | 0.1367 | 0.0177 | 0.0264 | 0.0495 | 0.0312 | 2.47 |
| F a | 0.2566 | 0.3176 | 0.2735 | 0.0161 | 0.0320 | 0.0637 | 0.0373 | 2.94 |
| F a | 0.5672 | 0.1510 | 0.0261 | 0.0178 | 0.0317 | 0.0629 | 0.0375 | 2.96 |
| F a | 0.2438 | 0.5135 | 0.9232 | 0.0323 | 0.0497 | 0.0565 | 0.0461 | 3.64 |
| F a | 0.1898 | 0.2081 | 0.7052 | 0.0221 | 0.0243 | 0.0394 | 0.0286 | 2.26 |
| F a | 0.7045 | 0.4227 | 0.6393 | 0.0133 | 0.0299 | 0.0358 | 0.0263 | 2.08 |
| F a | 0.9168 | 0.8737 | 0.4684 | 0.0114 | 0.0260 | 0.0326 | 0.0233 | 1.84 |
| F a | 0.9371 | 0.5473 | 0.9043 | 0.0125 | 0.0263 | 0.0374 | 0.0254 | 2.01 |
| F a | 0.8693 | 0.1764 | 0.6203 | 0.0160 | 0.0196 | 0.0266 | 0.0207 | 1.64 |
| Na a | 0.9354 | 0.6276 | 0.4619 | 0.0165 | 0.0230 | 0.0254 | 0.0216 | 1.71 |
| Na a | 0.0421 | 0.7070 | 0.1638 | 0.0165 | 0.0212 | 0.0300 | 0.0226 | 1.78 |
| Na a | 0.5355 | 0.4664 | 0.4072 | 0.0196 | 0.0306 | 0.0545 | 0.0349 | 2.76 |
| Na a | 0.2701 | 0.7974 | 0.9382 | 0.0156 | 0.0201 | 0.0422 | 0.0260 | 2.05 |
| Si a | 0.8557 | 0.5970 | 0.7494 | 0.0097 | 0.0135 | 0.0138 | 0.0123 | 0.97 |
| Mn a | 0.3121 | 0.7364 | 0.5975 | 0.0107 | 0.0115 | 0.0184 | 0.0136 | 1.07 |
| Se a | 0.7105 | 0.3499 | 0.1088 | 0.0114 | 0.0201 | 0.0225 | 0.0180 | 1.42 |
| Pt a | 0.7095 | 0.8370 | 0.2870 | 0.0087 | 0.0128 | 0.0174 | 0.0129 | 1.02 |
| Pt a | 0.2481 | 0.0987 | 0.2257 | 0.0120 | 0.0159 | 0.0191 | 0.0157 | 1.24 |
| Pb a | 0.6097 | 0.1334 | 0.6156 | 0.0129 | 0.0147 | 0.0167 | 0.0148 | 1.17 |
| Pb a | 0.0332 | 0.2693 | 0.5054 | 0.0138 | 0.0172 | 0.0243 | 0.0184 | 1.46 |
| Pb a | 0.7000 | 0.9206 | 0.9504 | 0.0148 | 0.0161 | 0.0168 | 0.0159 | 1.26 |
| Pb a | 0.0333 | 0.0274 | 0.7582 | 0.0139 | 0.0160 | 0.0226 | 0.0175 | 1.38 |

| T (K) | Mean U of C | Mean U of F | Mean U of Na | Mean U of Si | Mean U of Mn | Mean U of Se | Mean U of Pt | Mean U of Pb |
| --- | --- | --- | --- | --- | --- | --- | --- | --- |
| 0 | 0.0042 | 0.0053 | 0.0053 | 0.0022 | 0.0019 | 0.0021 | 0.0012 | 0.0015 |
| 100 | 0.0113 | 0.0117 | 0.0102 | 0.0048 | 0.0050 | 0.0064 | 0.0049 | 0.0057 |
| 200 | 0.0208 | 0.0211 | 0.0180 | 0.0085 | 0.0092 | 0.0121 | 0.0096 | 0.0112 |
| 300 | 0.0305 | 0.0309 | 0.0263 | 0.0123 | 0.0136 | 0.0180 | 0.0143 | 0.0167 |
| 400 | 0.0403 | 0.0408 | 0.0347 | 0.0162 | 0.0180 | 0.0239 | 0.0190 | 0.0222 |
| 600 | 0.0600 | 0.0608 | 0.0517 | 0.0240 | 0.0268 | 0.0357 | 0.0285 | 0.0332 |
| 900 | 0.0896 | 0.0910 | 0.0773 | 0.0358 | 0.0401 | 0.0535 | 0.0427 | 0.0498 |

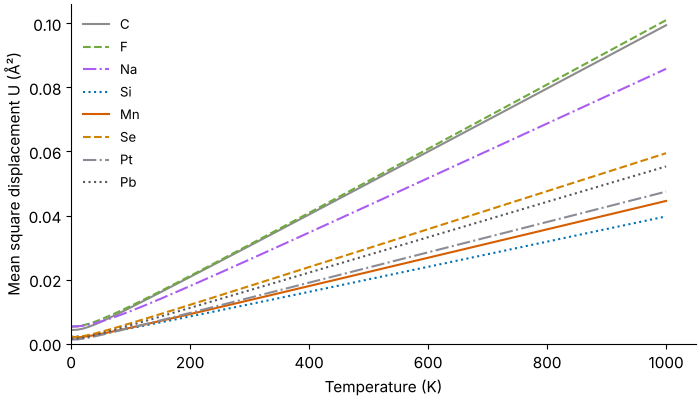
The harmonic mean square displacement along one direction in S74, averaged over directions and over each element's atoms. What remains at 0 K is zero-point motion.

#### The strongest X-ray line, worked through

For 0 1 0, d = 8.5525 Å, so 2θ = 10.33° and sin θ/λ = 0.0585 per Å. Each element's sum is over its atoms in the calculated cell of 50, and holds their phases and thermal factors.

| Element | f (electrons) | Sum, real part | Imaginary part |
| --- | --- | --- | --- |
| C | 5.66 | −0.950 | 0.294 |
| F | 8.75 | −1.455 | −2.005 |
| Na | 10.45 | −1.634 | −2.410 |
| Si | 13.25 | −0.817 | −0.570 |
| Mn | 24.04 | −0.085 | −0.992 |
| Se | 33.04 | −0.585 | 0.806 |
| Pt | 76.55 | 1.328 | −0.272 |
| Pb | 80.35 | 2.400 | 1.423 |

Adding f times each sum gives |F| = 232.1 electrons. The line's strength is |F|² times the number of equivalent reflections, 2, times the Lorentz and polarisation factor (1 + cos²2θ)/(sin²θ·cos θ) = 243.6. Neutrons have the same form without the factor 1 + cos²2θ.

#### Lines

From 2θ = 3.1° to 70°, 543 distinct reflections reach 1% of the strongest for X-rays or for neutrons. These are the 150 strongest. Reflections that overlap are listed apart.

| h k l | d (Å) | 2θ (°) | Equivalents | X-ray F (electrons) | X-ray strength (strongest = 100) | Neutron F (fm) | Neutron strength (strongest = 100) |
| --- | --- | --- | --- | --- | --- | --- | --- |
| 0 1 0 | 8.5525 | 10.33 | 2 | 232.1 | 100.0 | 7.1 | 6.0 |
| 0 0 1 | 8.4587 | 10.45 | 2 | 48.9 | 4.3 | 19.7 | 44.7 |
| 1 0 0 | 8.2143 | 10.76 | 2 | 123.2 | 26.0 | 28.5 | 88.4 |
| 1 0 −1 | 7.8815 | 11.22 | 2 | 34.9 | 1.9 | 29.7 | 88.3 |
| 1 −1 0 | 7.1752 | 12.33 | 2 | 108.1 | 15.2 | 4.8 | 1.9 |
| −1 1 1 | 5.6423 | 15.69 | 2 | 104.7 | 8.7 | 20.4 | 21.3 |
| 1 1 0 | 5.1599 | 17.17 | 2 | 93.2 | 5.7 | 22.5 | 21.7 |
| 1 1 −2 | 4.6300 | 19.15 | 2 | 152.9 | 12.3 | 40.2 | 56.2 |
| 2 0 −1 | 4.5710 | 19.40 | 2 | 248.1 | 31.7 | 42.8 | 62.2 |
| 0 1 −2 | 4.5569 | 19.46 | 2 | 71.6 | 2.6 | 20.2 | 13.8 |
| 1 −2 0 | 4.4121 | 20.11 | 2 | 168.2 | 13.5 | 19.3 | 11.8 |
| −2 1 1 | 4.2991 | 20.64 | 2 | 351.2 | 55.8 | 52.2 | 82.1 |
| 2 −1 0 | 4.2711 | 20.78 | 2 | 42.3 | 0.8 | 30.5 | 27.6 |
| 1 −2 1 | 4.2024 | 21.12 | 2 | 107.0 | 4.9 | 36.0 | 37.2 |
| 2 0 0 | 4.1072 | 21.62 | 2 | 227.6 | 21.3 | 51.7 | 73.5 |
| 1 2 −1 | 3.8490 | 23.09 | 2 | 326.6 | 38.2 | 63.6 | 97.8 |
| 0 2 −2 | 3.8419 | 23.13 | 2 | 64.1 | 1.5 | 23.4 | 13.2 |
| −1 2 1 | 3.6744 | 24.20 | 2 | 253.4 | 20.9 | 34.8 | 26.7 |
| 1 1 1 | 3.6528 | 24.35 | 2 | 198.6 | 12.7 | 22.3 | 10.8 |
| 1 2 −2 | 3.6439 | 24.41 | 2 | 238.6 | 18.2 | 9.4 | 1.9 |
| 2 −2 0 | 3.5876 | 24.80 | 2 | 96.4 | 2.9 | 37.9 | 30.4 |
| 1 −1 2 | 3.5510 | 25.06 | 2 | 374.4 | 42.3 | 48.9 | 49.5 |
| −2 1 2 | 3.5061 | 25.38 | 2 | 261.1 | 20.0 | 43.4 | 38.0 |
| 1 −2 2 | 3.3365 | 26.70 | 2 | 297.4 | 23.4 | 34.4 | 21.7 |
| 0 2 1 | 3.3318 | 26.73 | 2 | 275.9 | 20.1 | 49.5 | 44.7 |
| 0 1 2 | 3.3150 | 26.87 | 2 | 232.7 | 14.1 | 44.8 | 36.3 |
| 2 1 0 | 3.3134 | 26.89 | 2 | 259.4 | 17.5 | 10.0 | 1.8 |
| 1 1 −3 | 3.2770 | 27.19 | 2 | 345.9 | 30.4 | 44.7 | 35.4 |
| 2 0 1 | 3.1838 | 28.00 | 2 | 247.3 | 14.6 | 53.9 | 48.6 |
| 1 0 −3 | 3.1233 | 28.56 | 2 | 267.0 | 16.3 | 12.6 | 2.6 |
| 0 3 −1 | 3.0877 | 28.89 | 2 | 131.8 | 3.9 | 44.8 | 31.6 |
| 2 0 −3 | 3.0306 | 29.45 | 2 | 243.2 | 12.7 | 35.6 | 19.3 |
| 1 −3 0 | 3.0061 | 29.69 | 2 | 277.1 | 16.2 | 29.3 | 12.9 |
| 1 2 −3 | 3.0005 | 29.75 | 2 | 211.0 | 9.3 | 28.7 | 12.3 |
| 2 2 −2 | 2.9813 | 29.95 | 2 | 200.5 | 8.3 | 30.8 | 13.9 |
| −1 2 2 | 2.8316 | 31.57 | 2 | 113.7 | 2.4 | 43.1 | 24.8 |
| −2 2 2 | 2.8211 | 31.69 | 2 | 172.5 | 5.5 | 31.9 | 13.5 |
| 1 3 −2 | 2.7596 | 32.42 | 2 | 228.6 | 9.1 | 46.7 | 27.6 |
| 2 −3 1 | 2.7201 | 32.90 | 2 | 177.9 | 5.3 | 41.1 | 20.9 |
| 2 −2 2 | 2.6579 | 33.69 | 2 | 200.8 | 6.5 | 37.0 | 16.2 |
| −1 3 1 | 2.6346 | 34.00 | 2 | 185.9 | 5.4 | 54.4 | 34.4 |
| 3 −1 1 | 2.4906 | 36.03 | 2 | 34.1 | 0.2 | 38.0 | 15.1 |
| −3 1 3 | 2.4732 | 36.29 | 2 | 72.5 | 0.7 | 38.6 | 15.4 |
| 1 3 0 | 2.4613 | 36.48 | 2 | 26.4 | 0.1 | 38.3 | 15.0 |
| 2 0 2 | 2.4546 | 36.58 | 2 | 78.8 | 0.8 | 34.7 | 12.2 |
| 1 1 −4 | 2.4430 | 36.76 | 2 | 145.3 | 2.8 | 39.0 | 15.3 |
| 2 1 −4 | 2.4233 | 37.07 | 2 | 0.6 | 0.0 | 49.3 | 24.1 |
| 2 −3 2 | 2.4228 | 37.08 | 2 | 177.1 | 4.1 | 39.1 | 15.1 |
| 0 1 3 | 2.4141 | 37.22 | 2 | 133.6 | 2.3 | 58.4 | 33.6 |
| 1 2 −4 | 2.3919 | 37.57 | 2 | 97.1 | 1.2 | 64.2 | 39.9 |
| 3 −3 0 | 2.3917 | 37.58 | 2 | 203.5 | 5.2 | 101.7 | 100.0 |
| 1 −3 3 | 2.3692 | 37.95 | 2 | 133.6 | 2.2 | 37.9 | 13.6 |
| 1 0 3 | 2.3656 | 38.01 | 2 | 211.9 | 5.5 | 63.6 | 38.3 |
| 3 2 −2 | 2.3613 | 38.08 | 2 | 122.6 | 1.8 | 75.6 | 53.9 |
| 3 0 1 | 2.3221 | 38.75 | 2 | 46.5 | 0.3 | 59.7 | 32.6 |
| 1 0 −4 | 2.3085 | 38.98 | 2 | 154.4 | 2.8 | 75.1 | 51.1 |
| 3 2 −3 | 2.2959 | 39.21 | 2 | 253.1 | 7.4 | 82.9 | 61.6 |
| 0 4 −1 | 2.2949 | 39.23 | 2 | 116.8 | 1.6 | 71.9 | 46.2 |
| 2 3 −3 | 2.2945 | 39.23 | 2 | 87.5 | 0.9 | 42.4 | 16.1 |
| −2 2 3 | 2.2848 | 39.40 | 2 | 188.7 | 4.1 | 62.7 | 34.9 |
| 0 2 −4 | 2.2785 | 39.52 | 2 | 91.6 | 0.9 | 46.8 | 19.3 |
| 1 −4 2 | 2.2768 | 39.55 | 2 | 106.8 | 1.3 | 44.5 | 17.5 |
| 1 −4 0 | 2.2514 | 40.02 | 2 | 257.3 | 7.3 | 76.6 | 50.6 |
| 4 0 −1 | 2.2343 | 40.33 | 2 | 197.2 | 4.2 | 38.0 | 12.3 |
| 2 −4 1 | 2.2249 | 40.51 | 2 | 209.0 | 4.7 | 50.1 | 21.2 |
| −1 2 3 | 2.2177 | 40.65 | 2 | 8.9 | 0.0 | 37.7 | 11.9 |
| 3 0 −4 | 2.2106 | 40.79 | 2 | 184.6 | 3.6 | 65.9 | 36.3 |
| −1 3 2 | 2.2063 | 40.87 | 2 | 99.0 | 1.0 | 67.7 | 38.1 |
| 2 −4 0 | 2.2061 | 40.87 | 2 | 221.7 | 5.2 | 47.6 | 18.8 |
| 1 2 2 | 2.1730 | 41.52 | 2 | 75.8 | 0.6 | 56.3 | 25.6 |
| 4 −1 0 | 2.1590 | 41.80 | 2 | 205.8 | 4.2 | 56.8 | 25.8 |
| 1 4 −2 | 2.1583 | 41.82 | 2 | 79.1 | 0.6 | 54.9 | 24.0 |
| 0 4 −3 | 2.1516 | 41.96 | 2 | 246.0 | 6.0 | 68.6 | 37.4 |
| −4 2 2 | 2.1495 | 42.00 | 2 | 176.5 | 3.1 | 81.8 | 53.1 |
| 0 3 −4 | 2.1411 | 42.17 | 2 | 193.4 | 3.7 | 91.9 | 66.5 |
| 0 4 0 | 2.1381 | 42.23 | 2 | 138.2 | 1.9 | 42.8 | 14.4 |
| −3 3 2 | 2.1379 | 42.24 | 2 | 147.4 | 2.1 | 40.4 | 12.8 |
| 4 −2 0 | 2.1356 | 42.29 | 2 | 166.6 | 2.7 | 38.7 | 11.7 |
| 4 1 −2 | 2.1322 | 42.36 | 2 | 133.3 | 1.7 | 58.1 | 26.4 |
| 3 2 −4 | 2.0941 | 43.17 | 2 | 8.0 | 0.0 | 43.9 | 14.5 |
| 1 4 −1 | 2.0930 | 43.19 | 2 | 255.5 | 6.0 | 44.4 | 14.8 |
| 2 3 −4 | 2.0840 | 43.38 | 2 | 148.3 | 2.0 | 39.3 | 11.6 |
| 3 −1 2 | 2.0828 | 43.41 | 2 | 291.5 | 7.8 | 115.2 | 99.3 |
| −3 1 4 | 2.0675 | 43.75 | 2 | 106.7 | 1.0 | 40.8 | 12.3 |
| −1 1 4 | 2.0624 | 43.86 | 2 | 221.6 | 4.4 | 75.3 | 41.7 |
| 4 0 0 | 2.0536 | 44.06 | 2 | 194.0 | 3.3 | 77.2 | 43.4 |
| 4 1 −1 | 2.0432 | 44.30 | 2 | 146.9 | 1.9 | 65.6 | 31.1 |
| 3 2 0 | 2.0308 | 44.58 | 2 | 218.7 | 4.1 | 72.6 | 37.6 |
| 3 −3 2 | 2.0301 | 44.60 | 2 | 124.5 | 1.3 | 47.0 | 15.8 |
| 1 −1 4 | 1.9960 | 45.40 | 2 | 258.3 | 5.5 | 60.1 | 25.0 |
| 3 3 −2 | 1.9862 | 45.64 | 2 | 251.9 | 5.2 | 64.1 | 28.2 |
| −4 2 3 | 1.9728 | 45.97 | 2 | 226.0 | 4.1 | 53.9 | 19.7 |
| 2 1 −5 | 1.9613 | 46.25 | 2 | 144.8 | 1.7 | 46.1 | 14.2 |
| 2 0 3 | 1.9564 | 46.37 | 2 | 254.1 | 5.1 | 65.6 | 28.7 |
| 4 −2 1 | 1.9514 | 46.50 | 2 | 175.0 | 2.4 | 54.3 | 19.6 |
| 4 1 −4 | 1.9438 | 46.69 | 2 | 152.0 | 1.8 | 49.9 | 16.4 |
| 2 2 −5 | 1.9405 | 46.78 | 2 | 197.8 | 3.0 | 53.1 | 18.5 |
| 4 −1 1 | 1.9296 | 47.06 | 2 | 129.2 | 1.3 | 43.7 | 12.4 |
| 1 4 0 | 1.9251 | 47.17 | 2 | 256.6 | 5.0 | 78.2 | 39.6 |
| 4 2 −3 | 1.9121 | 47.51 | 2 | 165.7 | 2.1 | 47.1 | 14.2 |
| −4 1 4 | 1.8972 | 47.91 | 2 | 367.0 | 9.9 | 107.7 | 73.2 |
| −3 3 3 | 1.8808 | 48.36 | 2 | 320.7 | 7.4 | 68.1 | 28.8 |
| 4 −3 1 | 1.8765 | 48.47 | 2 | 256.0 | 4.7 | 47.8 | 14.2 |
| 1 −5 1 | 1.8752 | 48.51 | 2 | 122.7 | 1.1 | 58.1 | 20.8 |
| 1 −5 2 | 1.8716 | 48.61 | 2 | 174.0 | 2.1 | 53.1 | 17.3 |
| 1 0 4 | 1.8594 | 48.95 | 2 | 213.1 | 3.2 | 49.6 | 15.0 |
| 1 3 −5 | 1.8559 | 49.05 | 2 | 67.4 | 0.3 | 50.8 | 15.6 |
| 3 0 −5 | 1.8496 | 49.22 | 2 | 236.7 | 3.9 | 82.8 | 41.4 |
| 2 −5 1 | 1.8374 | 49.57 | 2 | 39.5 | 0.1 | 55.1 | 18.1 |
| 2 4 −1 | 1.8371 | 49.58 | 2 | 107.6 | 0.8 | 49.3 | 14.4 |
| 0 2 −5 | 1.8350 | 49.64 | 2 | 296.9 | 6.0 | 48.1 | 13.7 |
| 2 3 −5 | 1.8303 | 49.78 | 2 | 272.4 | 5.0 | 67.8 | 27.2 |
| 5 0 −3 | 1.8083 | 50.43 | 2 | 192.2 | 2.4 | 49.7 | 14.3 |
| 0 5 −3 | 1.8050 | 50.52 | 2 | 252.9 | 4.2 | 55.3 | 17.7 |
| 2 3 1 | 1.8012 | 50.64 | 2 | 210.8 | 2.9 | 49.4 | 14.0 |
| 3 −2 3 | 1.7976 | 50.75 | 2 | 278.3 | 5.0 | 63.8 | 23.3 |
| 2 −5 2 | 1.7961 | 50.79 | 2 | 249.1 | 4.0 | 82.5 | 38.9 |
| 0 3 −5 | 1.7909 | 50.95 | 2 | 295.7 | 5.6 | 71.3 | 29.0 |
| 1 5 −2 | 1.7532 | 52.13 | 2 | 214.1 | 2.8 | 65.9 | 23.8 |
| 4 0 −5 | 1.7340 | 52.75 | 2 | 170.9 | 1.7 | 57.9 | 18.0 |
| 4 −4 1 | 1.7337 | 52.76 | 2 | 225.9 | 3.0 | 61.6 | 20.4 |
| −5 2 3 | 1.7301 | 52.88 | 2 | 173.8 | 1.8 | 51.5 | 14.2 |
| 5 −2 0 | 1.7290 | 52.91 | 2 | 199.6 | 2.3 | 52.8 | 14.9 |
| 3 −5 1 | 1.7209 | 53.18 | 2 | 131.7 | 1.0 | 47.0 | 11.7 |
| 3 3 0 | 1.7200 | 53.21 | 2 | 182.8 | 1.9 | 83.3 | 36.8 |
| 1 4 −5 | 1.7111 | 53.51 | 2 | 198.8 | 2.3 | 48.8 | 12.5 |
| 0 3 3 | 1.7020 | 53.82 | 2 | 195.3 | 2.1 | 55.0 | 15.7 |
| 1 5 −1 | 1.6911 | 54.19 | 2 | 217.6 | 2.6 | 61.6 | 19.5 |
| 2 4 0 | 1.6889 | 54.27 | 2 | 182.0 | 1.8 | 53.8 | 14.8 |
| −5 1 4 | 1.6871 | 54.33 | 2 | 76.2 | 0.3 | 50.7 | 13.2 |
| 4 2 −5 | 1.6838 | 54.45 | 2 | 132.6 | 1.0 | 49.1 | 12.3 |
| 4 3 −2 | 1.6689 | 54.98 | 2 | 280.0 | 4.2 | 62.6 | 19.7 |
| 2 −4 4 | 1.6682 | 55.00 | 2 | 195.7 | 2.1 | 49.7 | 12.4 |
| 2 2 −6 | 1.6385 | 56.09 | 2 | 280.1 | 4.0 | 74.8 | 27.2 |
| −2 3 4 | 1.6255 | 56.57 | 2 | 92.8 | 0.4 | 49.0 | 11.6 |
| −3 4 3 | 1.6151 | 56.97 | 2 | 176.3 | 1.5 | 57.0 | 15.5 |
| 1 −6 2 | 1.5706 | 58.74 | 2 | 212.9 | 2.1 | 55.7 | 14.0 |
| 3 0 −6 | 1.5656 | 58.95 | 2 | 218.5 | 2.2 | 57.1 | 14.7 |
| 3 3 1 | 1.5389 | 60.07 | 2 | 117.5 | 0.6 | 53.1 | 12.3 |
| 2 5 −1 | 1.5307 | 60.43 | 2 | 66.8 | 0.2 | 55.0 | 13.1 |
| 2 4 1 | 1.5201 | 60.90 | 2 | 183.9 | 1.4 | 65.4 | 18.3 |
| −6 2 1 | 1.5099 | 61.35 | 2 | 133.1 | 0.7 | 54.0 | 12.4 |
| 1 0 −6 | 1.5045 | 61.59 | 2 | 248.2 | 2.6 | 89.5 | 33.8 |
| 4 4 −5 | 1.4401 | 64.67 | 2 | 152.4 | 0.9 | 72.0 | 20.4 |
| −3 3 5 | 1.4222 | 65.59 | 2 | 138.7 | 0.7 | 56.2 | 12.2 |
| 5 −5 1 | 1.4010 | 66.71 | 2 | 164.7 | 0.9 | 70.8 | 18.9 |
| −2 5 3 | 1.3859 | 67.53 | 2 | 95.7 | 0.3 | 56.9 | 12.0 |
| 3 5 −1 | 1.3691 | 68.48 | 2 | 205.4 | 1.4 | 76.7 | 21.4 |
| 1 −1 6 | 1.3678 | 68.55 | 2 | 152.4 | 0.8 | 59.5 | 12.9 |
| 4 4 −6 | 1.3579 | 69.12 | 2 | 69.9 | 0.2 | 67.6 | 16.4 |

### Limits

As a test, six supercells were drawn from the harmonic phonons' own distribution of displacements, with zero-point motion. This is the rms force that the harmonic constants miss in them, as a share of the whole, at the first of 100, 300 and 600 K where it passes 40%. The test's supercell is smaller than the phonons', and has harmonic constants of its own. A large share need not shift an element's mean frequency much.

| T (K) | All atoms of S74 | C | F | Na | Si | Mn | Se | Pt | Pb |
| --- | --- | --- | --- | --- | --- | --- | --- | --- | --- |
| 300 | 39% | 27% | 44% | 64% | 23% | 30% | 43% | 24% | 40% |
| 600 | 63% | 31% | 68% | 90% | 36% | 36% | 45% | 30% | 74% |

Texture, absorption, anomalous scattering and diffuse scattering are left out. The neutron pattern is the nuclei's alone, with no magnetic lines. With the force constants interpolated between the supercell's own wave vectors, S74 has imaginary modes down to 0.19i THz, which are left out of any sum that meets them. At q = (−1/10, −1/10, 1/10) in the conventional cell's reciprocal axes, interpolation gives 0.19i THz, and a supercell that holds that wave vector gives 0.22 THz. So that mode is an artefact of the interpolation. In S74 63% of the rms force at 600 K isn't harmonic, so its values at that temperature and above are rough. For Na in S74 64% of the rms force isn't harmonic at 300 K, so that element's motion is rough from there. No separate long-range electric term is added to the phonons, so the splitting of longitudinal from transverse optical modes is missing at Γ and rough near it. Fluorescence from Mn would raise the background at this wavelength (copper Kα₁).



Further known sources of error: the mesh of k-points or wave vectors.

## Local structure and the atoms' vibrations of polymorph S74

The phonons here are calculated in the learned interatomic potential that was used for the structure search.

Total scattering and X-ray absorption fine structure see distances between atoms, blurred by vibration. Neighbours tend to move together, so the blur is less than their separate motions would give. For two atoms joined by the unit vector d, the mean square relative displacement is σ² = d·U₁·d + d·U₂·d − 2⟨(d·u₁)(d·u₂)⟩, where U is an atom's own mean square displacement and the last term is summed over all the phonons with their phases.

### Polymorph S74

The phonons are the learned potential's, from a supercell of 2800 atoms and a mesh of 8×6×6 wave vectors. Distances are those of its static structure, with no thermal expansion.

#### Near contacts

Each row is a set of contacts that symmetry makes equal, in the first shell of its two elements. Two elements are listed if their shortest distance is within 1.25 times the larger of their nearest-neighbour distances. A shell ends at the widest gap in their distances that begins within 1.35 times the shortest. σ² is in Å². The last column is the share of the two atoms' separate motion at 300 K that their moving together removes.

| Pair | Length (Å) | In the primitive cell | σ² at 20 K | σ² at 100 K | σ² at 200 K | σ² at 300 K | σ² at 450 K | σ² at 600 K | Correlation |
| --- | --- | --- | --- | --- | --- | --- | --- | --- | --- |
| C–F | 1.311 | 1 | 0.0019 | 0.0019 | 0.0019 | 0.0019 | 0.0020 | 0.0022 | 96% |
| C–F | 1.316 | 1 | 0.0019 | 0.0019 | 0.0019 | 0.0019 | 0.0020 | 0.0022 | 97% |
| C–F | 1.317 | 1 | 0.0019 | 0.0019 | 0.0019 | 0.0020 | 0.0021 | 0.0022 | 96% |
| C–F | 1.319 | 1 | 0.0019 | 0.0019 | 0.0019 | 0.0020 | 0.0021 | 0.0023 | 98% |
| Na–F | 2.212 | 1 | 0.0055 | 0.0062 | 0.0083 | 0.0111 | 0.0157 | 0.0204 | 72% |
| Na–F | 2.223 | 1 | 0.0052 | 0.0063 | 0.0090 | 0.0122 | 0.0174 | 0.0227 | 61% |
| Na–F | 2.228 | 1 | 0.0056 | 0.0065 | 0.0091 | 0.0122 | 0.0173 | 0.0226 | 67% |
| Na–F | 2.244 | 1 | 0.0060 | 0.0068 | 0.0094 | 0.0127 | 0.0180 | 0.0235 | 71% |
| Na–F | 2.247 | 1 | 0.0059 | 0.0071 | 0.0102 | 0.0140 | 0.0200 | 0.0262 | 61% |
| Na–F | 2.257 | 1 | 0.0060 | 0.0072 | 0.0102 | 0.0139 | 0.0199 | 0.0260 | 68% |
| Na–F | 2.258 | 1 | 0.0062 | 0.0072 | 0.0102 | 0.0139 | 0.0199 | 0.0260 | 67% |
| Na–F | 2.269 | 1 | 0.0069 | 0.0085 | 0.0129 | 0.0180 | 0.0261 | 0.0343 | 65% |
| Na–F | 2.279 | 1 | 0.0066 | 0.0080 | 0.0117 | 0.0162 | 0.0233 | 0.0306 | 66% |
| Na–F | 2.289 | 1 | 0.0068 | 0.0085 | 0.0126 | 0.0174 | 0.0251 | 0.0330 | 66% |
| Na–F | 2.301 | 1 | 0.0070 | 0.0083 | 0.0119 | 0.0164 | 0.0235 | 0.0309 | 61% |
| Na–F | 2.317 | 1 | 0.0074 | 0.0089 | 0.0131 | 0.0182 | 0.0262 | 0.0345 | 65% |
| Na–F | 2.338 | 1 | 0.0074 | 0.0089 | 0.0130 | 0.0181 | 0.0261 | 0.0343 | 62% |
| Na–F | 2.341 | 1 | 0.0078 | 0.0104 | 0.0162 | 0.0228 | 0.0331 | 0.0437 | 63% |
| Na–F | 2.380 | 1 | 0.0083 | 0.0105 | 0.0161 | 0.0227 | 0.0330 | 0.0434 | 45% |
| Na–F | 2.385 | 1 | 0.0084 | 0.0113 | 0.0178 | 0.0252 | 0.0367 | 0.0485 | 43% |
| Na–F | 2.392 | 1 | 0.0092 | 0.0122 | 0.0195 | 0.0277 | 0.0405 | 0.0535 | 57% |
| Na–F | 2.409 | 1 | 0.0088 | 0.0116 | 0.0183 | 0.0259 | 0.0379 | 0.0500 | 41% |
| Na–F | 2.416 | 1 | 0.0088 | 0.0119 | 0.0190 | 0.0269 | 0.0393 | 0.0519 | 35% |
| Na–F | 2.458 | 1 | 0.0097 | 0.0144 | 0.0239 | 0.0343 | 0.0504 | 0.0667 | 24% |
| Na–F | 2.460 | 1 | 0.0113 | 0.0182 | 0.0315 | 0.0458 | 0.0677 | 0.0897 | 33% |
| Na–F | 2.488 | 1 | 0.0106 | 0.0175 | 0.0302 | 0.0438 | 0.0646 | 0.0856 | 12% |
| Na–F | 2.605 | 1 | 0.0161 | 0.0349 | 0.0646 | 0.0954 | 0.1420 | 0.1888 | −8% |
| Na–F | 2.619 | 1 | 0.0135 | 0.0287 | 0.0529 | 0.0779 | 0.1158 | 0.1540 | −3% |
| Na–F | 2.623 | 1 | 0.0115 | 0.0202 | 0.0359 | 0.0524 | 0.0775 | 0.1029 | 26% |
| Na–F | 2.658 | 1 | 0.0124 | 0.0236 | 0.0426 | 0.0624 | 0.0926 | 0.1230 | 22% |
| Na–F | 2.664 | 1 | 0.0143 | 0.0294 | 0.0538 | 0.0791 | 0.1176 | 0.1563 | −6% |
| Na–F | 2.671 | 1 | 0.0128 | 0.0243 | 0.0435 | 0.0636 | 0.0944 | 0.1254 | −2% |
| Na–F | 2.771 | 1 | 0.0142 | 0.0279 | 0.0507 | 0.0745 | 0.1107 | 0.1472 | −2% |
| Si–F | 1.654 | 1 | 0.0020 | 0.0020 | 0.0021 | 0.0022 | 0.0025 | 0.0030 | 91% |
| Si–F | 1.685 | 1 | 0.0023 | 0.0023 | 0.0024 | 0.0026 | 0.0031 | 0.0037 | 90% |
| Si–F | 1.691 | 1 | 0.0023 | 0.0023 | 0.0024 | 0.0026 | 0.0031 | 0.0038 | 90% |
| Si–F | 1.692 | 1 | 0.0022 | 0.0023 | 0.0023 | 0.0026 | 0.0030 | 0.0037 | 90% |
| Si–F | 1.693 | 1 | 0.0023 | 0.0024 | 0.0025 | 0.0027 | 0.0033 | 0.0040 | 89% |
| Si–F | 1.694 | 1 | 0.0023 | 0.0024 | 0.0025 | 0.0027 | 0.0032 | 0.0039 | 89% |
| Mn–F | 1.763 | 1 | 0.0018 | 0.0018 | 0.0019 | 0.0020 | 0.0024 | 0.0029 | 93% |
| Mn–F | 1.779 | 1 | 0.0019 | 0.0019 | 0.0020 | 0.0022 | 0.0026 | 0.0031 | 92% |
| Mn–F | 1.805 | 1 | 0.0021 | 0.0021 | 0.0022 | 0.0025 | 0.0030 | 0.0037 | 91% |
| Mn–F | 1.817 | 1 | 0.0021 | 0.0022 | 0.0024 | 0.0027 | 0.0033 | 0.0041 | 90% |
| Mn–F | 1.828 | 1 | 0.0021 | 0.0022 | 0.0023 | 0.0026 | 0.0032 | 0.0040 | 90% |
| Mn–F | 1.855 | 1 | 0.0023 | 0.0024 | 0.0025 | 0.0029 | 0.0037 | 0.0046 | 89% |
| Se–F | 1.713 | 1 | 0.0017 | 0.0017 | 0.0017 | 0.0019 | 0.0022 | 0.0027 | 95% |
| Se–F | 1.818 | 1 | 0.0023 | 0.0024 | 0.0027 | 0.0032 | 0.0042 | 0.0053 | 92% |
| Se–F | 1.828 | 1 | 0.0024 | 0.0025 | 0.0029 | 0.0035 | 0.0046 | 0.0058 | 90% |
| Se–F | 1.854 | 1 | 0.0023 | 0.0024 | 0.0027 | 0.0032 | 0.0042 | 0.0053 | 92% |
| Se–F | 1.866 | 1 | 0.0025 | 0.0027 | 0.0032 | 0.0039 | 0.0052 | 0.0066 | 90% |
| Pt–F | 1.910 | 1 | 0.0016 | 0.0016 | 0.0016 | 0.0018 | 0.0021 | 0.0026 | 92% |
| Pt–F | 1.919 | 1 | 0.0016 | 0.0016 | 0.0017 | 0.0018 | 0.0022 | 0.0026 | 95% |
| Pt–F | 1.920 | 1 | 0.0016 | 0.0016 | 0.0017 | 0.0019 | 0.0023 | 0.0028 | 94% |
| Pt–F | 1.928 | 1 | 0.0017 | 0.0017 | 0.0018 | 0.0019 | 0.0024 | 0.0029 | 93% |
| Pt–F | 1.929 | 1 | 0.0017 | 0.0017 | 0.0018 | 0.0019 | 0.0024 | 0.0029 | 93% |
| Pt–F | 1.930 | 1 | 0.0017 | 0.0017 | 0.0018 | 0.0020 | 0.0024 | 0.0029 | 94% |
| Pt–F | 1.930 | 1 | 0.0017 | 0.0017 | 0.0018 | 0.0019 | 0.0024 | 0.0029 | 93% |
| Pt–F | 1.936 | 1 | 0.0017 | 0.0017 | 0.0018 | 0.0020 | 0.0024 | 0.0030 | 93% |
| Pt–F | 1.937 | 1 | 0.0017 | 0.0017 | 0.0017 | 0.0019 | 0.0023 | 0.0028 | 94% |
| Pt–F | 1.938 | 1 | 0.0017 | 0.0017 | 0.0018 | 0.0020 | 0.0025 | 0.0030 | 94% |
| Pt–F | 1.939 | 1 | 0.0017 | 0.0017 | 0.0018 | 0.0020 | 0.0024 | 0.0030 | 93% |
| Pt–F | 1.944 | 1 | 0.0017 | 0.0017 | 0.0018 | 0.0020 | 0.0025 | 0.0030 | 91% |
| Pb–F | 2.224 | 1 | 0.0031 | 0.0033 | 0.0042 | 0.0054 | 0.0076 | 0.0098 | 88% |
| Pb–F | 2.296 | 1 | 0.0034 | 0.0040 | 0.0055 | 0.0074 | 0.0105 | 0.0138 | 77% |
| Pb–F | 2.312 | 1 | 0.0037 | 0.0042 | 0.0058 | 0.0078 | 0.0111 | 0.0145 | 84% |
| Pb–F | 2.333 | 1 | 0.0038 | 0.0045 | 0.0063 | 0.0086 | 0.0123 | 0.0161 | 73% |
| Pb–F | 2.357 | 1 | 0.0032 | 0.0040 | 0.0059 | 0.0081 | 0.0115 | 0.0151 | 76% |
| Pb–F | 2.363 | 1 | 0.0039 | 0.0048 | 0.0071 | 0.0098 | 0.0141 | 0.0185 | 70% |
| Pb–F | 2.387 | 1 | 0.0044 | 0.0056 | 0.0085 | 0.0119 | 0.0172 | 0.0227 | 61% |
| Pb–F | 2.392 | 1 | 0.0034 | 0.0044 | 0.0066 | 0.0091 | 0.0131 | 0.0171 | 69% |
| Pb–F | 2.444 | 1 | 0.0044 | 0.0056 | 0.0084 | 0.0117 | 0.0170 | 0.0224 | 72% |
| Pb–F | 2.455 | 1 | 0.0037 | 0.0047 | 0.0072 | 0.0099 | 0.0143 | 0.0188 | 69% |
| Pb–F | 2.484 | 1 | 0.0043 | 0.0060 | 0.0096 | 0.0136 | 0.0197 | 0.0260 | 70% |
| Pb–F | 2.497 | 1 | 0.0035 | 0.0060 | 0.0100 | 0.0143 | 0.0209 | 0.0276 | 54% |
| Pb–F | 2.507 | 1 | 0.0056 | 0.0079 | 0.0129 | 0.0185 | 0.0271 | 0.0358 | 46% |
| Pb–F | 2.536 | 1 | 0.0051 | 0.0073 | 0.0120 | 0.0171 | 0.0250 | 0.0330 | 60% |
| Pb–F | 2.551 | 1 | 0.0048 | 0.0076 | 0.0128 | 0.0184 | 0.0270 | 0.0356 | 59% |
| Pb–F | 2.574 | 1 | 0.0046 | 0.0074 | 0.0125 | 0.0180 | 0.0263 | 0.0348 | 48% |
| Pb–F | 2.587 | 1 | 0.0044 | 0.0072 | 0.0121 | 0.0174 | 0.0255 | 0.0337 | 46% |
| Pb–F | 2.615 | 1 | 0.0049 | 0.0078 | 0.0133 | 0.0191 | 0.0280 | 0.0370 | 41% |
| Pb–F | 2.623 | 1 | 0.0049 | 0.0070 | 0.0114 | 0.0162 | 0.0237 | 0.0313 | 50% |
| Pb–F | 2.638 | 1 | 0.0044 | 0.0078 | 0.0135 | 0.0195 | 0.0287 | 0.0379 | 40% |
| Pb–F | 2.652 | 1 | 0.0055 | 0.0093 | 0.0161 | 0.0233 | 0.0343 | 0.0454 | 36% |
| Pb–F | 2.653 | 1 | 0.0043 | 0.0073 | 0.0125 | 0.0179 | 0.0263 | 0.0347 | 46% |
| Pb–F | 2.669 | 1 | 0.0048 | 0.0084 | 0.0144 | 0.0209 | 0.0307 | 0.0407 | 42% |
| Pb–F | 2.689 | 1 | 0.0063 | 0.0096 | 0.0163 | 0.0236 | 0.0348 | 0.0461 | 52% |
| Pb–F | 2.693 | 1 | 0.0055 | 0.0082 | 0.0137 | 0.0196 | 0.0288 | 0.0381 | 45% |
| Pb–F | 2.787 | 1 | 0.0057 | 0.0105 | 0.0185 | 0.0268 | 0.0397 | 0.0526 | 42% |
| Pb–F | 2.795 | 1 | 0.0095 | 0.0219 | 0.0408 | 0.0603 | 0.0899 | 0.1195 | −4% |
| Pb–F | 2.903 | 1 | 0.0060 | 0.0101 | 0.0177 | 0.0257 | 0.0380 | 0.0504 | 42% |
| Pb–F | 2.935 | 1 | 0.0063 | 0.0119 | 0.0212 | 0.0309 | 0.0458 | 0.0608 | 22% |
| Pb–F | 2.945 | 1 | 0.0083 | 0.0169 | 0.0308 | 0.0453 | 0.0673 | 0.0894 | 24% |

Where a shell is narrow, a measurement sees its thermal σ² and the static variance of its lengths added together. By kind, and split at any gap of over 0.2 Å, these are:

| Pair | Contacts in the primitive cell | Mean length (Å) | Static variance (Å²) | Thermal σ² at 20 K (Å²) | At 300 K | Range of lengths (Å) | Range of σ² at 300 K |
| --- | --- | --- | --- | --- | --- | --- | --- |
| C–F | 4 | 1.316 | 0.0000 | 0.0019 | 0.0020 | 1.311 to 1.319 | 0.0019 to 0.0020 |
| Na–F | 29 | 2.407 | 0.0260 | 0.0090 | 0.0336 | 2.212 to 2.771 | 0.0111 to 0.0954 |
| Si–F | 6 | 1.685 | 0.0002 | 0.0022 | 0.0026 | 1.654 to 1.694 | 0.0022 to 0.0027 |
| Mn–F | 6 | 1.808 | 0.0009 | 0.0021 | 0.0025 | 1.763 to 1.855 | 0.0020 to 0.0029 |
| Se–F | 5 | 1.816 | 0.0029 | 0.0022 | 0.0032 | 1.713 to 1.866 | 0.0019 to 0.0039 |
| Pt–F | 12 | 1.930 | 0.0001 | 0.0017 | 0.0019 | 1.910 to 1.944 | 0.0018 to 0.0020 |
| Pb–F | 30 | 2.563 | 0.0354 | 0.0049 | 0.0185 | 2.224 to 2.945 | 0.0054 to 0.0603 |

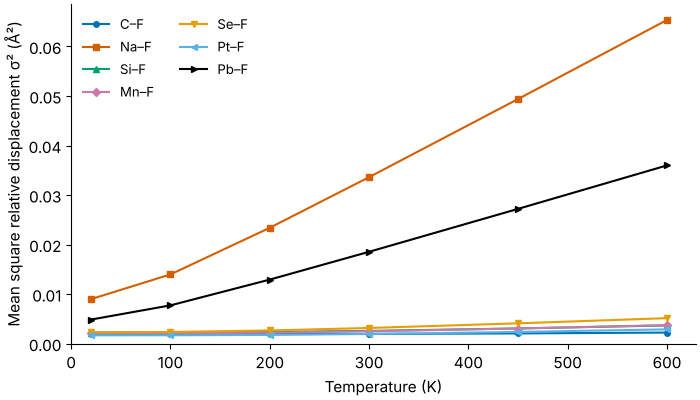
The mean σ² of each kind of near contact in S74. A stiff bond has a small value that rises slowly.

#### Pair distribution

Every pair within 13.5 Å adds a Gaussian of variance σ² at its distance. With ρᵢⱼ(r) the pairs of two elements per Å and per atom, each counted from both of its atoms, ρ the atoms per Å³ and w an element's weight, G(r) = Σ wᵢ·wⱼ·ρᵢⱼ(r)/(⟨w⟩²·r) − 4πr·ρ. Here ρ = 1/14.477. For X-rays w is taken as the atomic number, and for neutrons it is the natural element's scattering length in pymatgen's table. That length is negative for Mn, whose pairs with the other elements give negative peaks. At 300 K, in 1/Å²:

| r (Å) | X-rays | neutrons |
| --- | --- | --- |
| 1.20 | −1.04 | −1.00 |
| 1.30 | −0.97 | 0.03 |
| 1.40 | −1.19 | −1.02 |
| 1.50 | −1.30 | −1.30 |
| 1.60 | −1.27 | −1.16 |
| 1.70 | −0.77 | −0.54 |
| 1.80 | −0.44 | −1.35 |
| 1.90 | 2.47 | 1.58 |
| 2.00 | −0.39 | −0.59 |
| 2.10 | −1.46 | −0.94 |
| 2.20 | −0.88 | −0.29 |
| 2.30 | −0.10 | 0.59 |
| 2.40 | 0.31 | 1.37 |
| 2.50 | 0.12 | 1.15 |
| 2.60 | −0.06 | 1.35 |
| 2.70 | −0.43 | 1.24 |
| 2.80 | −0.93 | 0.73 |
| 2.90 | −1.37 | 0.06 |
| 3.00 | −1.64 | −0.42 |
| 3.10 | −1.79 | −0.69 |
| 3.20 | −1.86 | −0.86 |
| 3.30 | −1.77 | −0.84 |
| 3.40 | −1.53 | −0.81 |
| 3.50 | −1.11 | −0.87 |
| 3.60 | −0.50 | −0.56 |
| 3.70 | 0.12 | −0.50 |
| 3.80 | 1.09 | −0.26 |
| 3.90 | 2.19 | −0.10 |
| 4.00 | 3.47 | −0.24 |
| 4.10 | 3.62 | −0.11 |
| 4.20 | 2.72 | 0.06 |
| 4.30 | 2.19 | 0.34 |
| 4.40 | 1.88 | 0.57 |
| 4.50 | 0.82 | 0.55 |
| 4.60 | −0.39 | 0.44 |
| 4.70 | −0.88 | 0.44 |
| 4.80 | −0.84 | 0.57 |
| 4.90 | −0.62 | 0.71 |
| 5.00 | −0.52 | 0.68 |
| 5.10 | −0.68 | 0.44 |
| 5.20 | −0.92 | 0.15 |
| 5.30 | −0.99 | −0.04 |
| 5.40 | −0.85 | −0.08 |
| 5.50 | −0.60 | −0.07 |
| 5.60 | −0.41 | −0.09 |
| 5.70 | −0.30 | −0.12 |
| 5.80 | −0.22 | −0.12 |
| 5.90 | −0.12 | −0.14 |
| 6.00 | 0.00 | −0.20 |
| 6.10 | 0.01 | −0.32 |
| 6.20 | −0.17 | −0.46 |
| 6.30 | −0.45 | −0.58 |
| 6.40 | −0.67 | −0.62 |
| 6.50 | −0.72 | −0.53 |
| 6.60 | −0.50 | −0.35 |
| 6.70 | −0.20 | −0.13 |
| 6.80 | −0.13 | 0.01 |
| 6.90 | −0.27 | 0.06 |
| 7.00 | −0.39 | 0.12 |
| 7.10 | −0.31 | 0.23 |
| 7.20 | −0.09 | 0.36 |
| 7.30 | 0.12 | 0.40 |
| 7.40 | 0.18 | 0.31 |
| 7.50 | 0.14 | 0.16 |
| 7.60 | 0.12 | 0.02 |
| 7.70 | 0.19 | −0.06 |
| 7.80 | 0.45 | −0.05 |
| 7.90 | 0.81 | 0.02 |
| 8.00 | 0.90 | 0.05 |

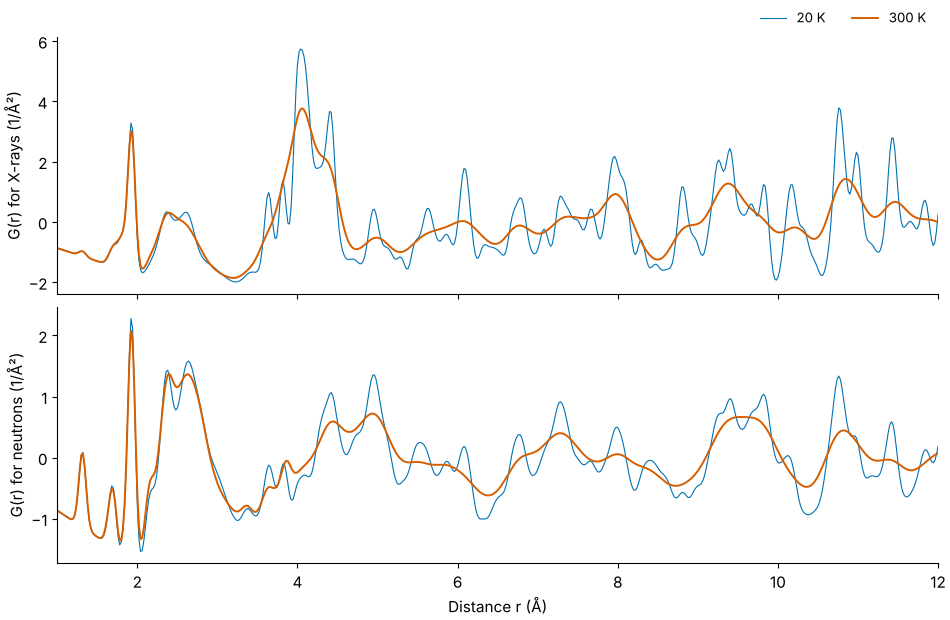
The reduced pair distribution function of S74 at 20 and 300 K, weighted for X-rays and for neutrons. The peaks' widths come from harmonic vibration alone, with no instrument's blur.

#### Kinetic energies and isotopes

An atom's kinetic energy K is half of its share of every mode's energy, and its mean force constant is its mass times its mean square angular frequency. K exceeds the classical 3kT/2 by an amount that, when hot, goes as the force constant over the mass, so among one element's sites the stiffest draws the heavy isotopes most. Modes too soft to count elsewhere are given their classical energy here. For a nominal isotope one unit heavier than the element's mean mass m, whether or not it has one, ln β = (K/kT − 3/2)/(m + 1), to first order in the mass. For the first site below at 300 K that is (104.382/25.852 − 1.5)/(12.01 + 1) = 195.04×10⁻³. Between two phases at equilibrium the difference of their 1000 ln β is the vibrational part of the fractionation, per thousand. In the heaviest elements the nucleus's size matters more.

| Element | Atoms | Nearest neighbour (Å) | K at 20 K (meV) | K at 300 K | K at 600 K | Force constant (N/m) | 1000 ln β at 300 K | At 600 K |
| --- | --- | --- | --- | --- | --- | --- | --- | --- |
| C | 1 | 1.311 | 99.093 | 104.382 | 120.458 | 935 | 195.04 | 63.77 |
| F | 1 | 1.938 | 30.059 | 48.069 | 82.519 | 153 | 17.97 | 4.80 |
| F | 1 | 1.828 | 24.576 | 45.728 | 81.229 | 113 | 13.44 | 3.55 |
| F | 1 | 1.805 | 28.511 | 47.358 | 82.124 | 141 | 16.60 | 4.42 |
| F | 1 | 1.817 | 27.536 | 46.940 | 81.895 | 134 | 15.79 | 4.20 |
| F | 1 | 1.311 | 37.891 | 55.980 | 87.659 | 328 | 33.27 | 9.77 |
| F | 1 | 2.333 | 20.798 | 42.990 | 79.718 | 66 | 8.15 | 2.09 |
| F | 1 | 1.930 | 28.527 | 47.783 | 82.391 | 150 | 17.42 | 4.68 |
| F | 1 | 1.866 | 25.396 | 45.711 | 81.200 | 112 | 13.41 | 3.52 |
| F | 1 | 1.693 | 31.842 | 49.307 | 83.217 | 175 | 20.37 | 5.47 |
| F | 1 | 1.930 | 29.685 | 48.179 | 82.603 | 156 | 18.18 | 4.88 |
| F | 1 | 1.929 | 30.413 | 48.511 | 82.784 | 162 | 18.83 | 5.06 |
| F | 1 | 1.694 | 31.945 | 49.375 | 83.257 | 177 | 20.50 | 5.51 |
| F | 1 | 1.691 | 33.041 | 49.992 | 83.600 | 187 | 21.69 | 5.85 |
| F | 1 | 1.910 | 29.837 | 48.818 | 83.015 | 170 | 19.42 | 5.28 |
| F | 1 | 1.928 | 28.948 | 47.930 | 82.471 | 152 | 17.70 | 4.75 |
| F | 1 | 1.920 | 29.752 | 48.333 | 82.703 | 159 | 18.48 | 4.98 |
| F | 1 | 1.937 | 30.745 | 48.550 | 82.795 | 162 | 18.90 | 5.07 |
| F | 1 | 1.854 | 27.579 | 46.772 | 81.779 | 130 | 15.46 | 4.08 |
| F | 1 | 1.939 | 29.528 | 48.010 | 82.498 | 153 | 17.86 | 4.78 |
| F | 1 | 1.692 | 34.140 | 50.498 | 83.875 | 196 | 22.67 | 6.11 |
| F | 1 | 1.316 | 37.359 | 55.743 | 87.501 | 323 | 32.81 | 9.62 |
| F | 1 | 1.317 | 38.088 | 55.751 | 87.464 | 321 | 32.83 | 9.58 |
| F | 1 | 1.828 | 28.938 | 47.398 | 82.130 | 141 | 16.67 | 4.42 |
| F | 1 | 1.855 | 27.756 | 46.617 | 81.687 | 127 | 15.16 | 3.99 |
| F | 1 | 1.763 | 28.536 | 48.152 | 82.644 | 158 | 18.13 | 4.92 |
| F | 1 | 1.779 | 28.207 | 47.920 | 82.498 | 153 | 17.68 | 4.78 |
| F | 1 | 1.936 | 27.893 | 47.567 | 82.278 | 146 | 17.00 | 4.57 |
| F | 1 | 1.713 | 35.211 | 51.583 | 84.522 | 217 | 24.77 | 6.74 |
| F | 1 | 1.919 | 30.125 | 48.577 | 82.839 | 164 | 18.95 | 5.11 |
| F | 1 | 1.818 | 26.225 | 46.423 | 81.607 | 125 | 14.79 | 3.92 |
| F | 1 | 1.319 | 37.512 | 55.673 | 87.428 | 320 | 32.68 | 9.55 |
| F | 1 | 2.224 | 21.962 | 43.511 | 79.991 | 74 | 9.16 | 2.35 |
| F | 1 | 1.685 | 31.758 | 49.342 | 83.251 | 177 | 20.43 | 5.51 |
| F | 1 | 1.944 | 30.182 | 48.173 | 82.577 | 155 | 18.17 | 4.86 |
| F | 1 | 1.654 | 33.621 | 50.726 | 84.085 | 204 | 23.11 | 6.31 |
| F | 1 | 2.296 | 22.070 | 43.436 | 79.952 | 73 | 9.01 | 2.32 |
| Na | 1 | 2.244 | 17.688 | 41.723 | 79.055 | 55 | 4.75 | 1.21 |
| Na | 1 | 2.212 | 17.884 | 41.822 | 79.107 | 57 | 4.91 | 1.25 |
| Na | 1 | 2.269 | 13.701 | 40.669 | 78.517 | 35 | 3.05 | 0.77 |
| Na | 1 | 2.223 | 15.991 | 41.237 | 78.807 | 46 | 3.97 | 1.01 |
| Si | 1 | 1.654 | 53.910 | 63.925 | 91.780 | 665 | 33.44 | 9.46 |
| Mn | 1 | 1.763 | 36.505 | 52.728 | 85.188 | 688 | 9.65 | 2.64 |
| Se | 1 | 1.713 | 25.395 | 46.841 | 81.878 | 555 | 3.90 | 1.05 |
| Pt | 1 | 1.910 | 18.563 | 44.207 | 80.478 | 929 | 1.07 | 0.29 |
| Pt | 1 | 1.919 | 18.235 | 44.193 | 80.470 | 927 | 1.07 | 0.29 |
| Pb | 1 | 2.296 | 7.600 | 39.423 | 77.883 | 108 | 0.12 | 0.03 |
| Pb | 1 | 2.224 | 7.437 | 39.463 | 77.904 | 115 | 0.13 | 0.03 |
| Pb | 1 | 2.333 | 7.249 | 39.372 | 77.858 | 100 | 0.11 | 0.03 |
| Pb | 1 | 2.312 | 7.421 | 39.417 | 77.880 | 107 | 0.12 | 0.03 |

### Limits

As a test, six supercells were drawn from the harmonic phonons' own distribution of displacements, with zero-point motion. This is the rms force that the harmonic constants miss in them, as a share of the whole, at the first of 100, 300 and 600 K where it passes 40%. The test's supercell is smaller than the phonons', and has harmonic constants of its own. A large share need not shift an element's mean frequency much.

| T (K) | All atoms of S74 | C | F | Na | Si | Mn | Se | Pt | Pb |
| --- | --- | --- | --- | --- | --- | --- | --- | --- | --- |
| 300 | 39% | 27% | 44% | 64% | 23% | 30% | 43% | 24% | 40% |
| 600 | 63% | 31% | 68% | 90% | 36% | 36% | 45% | 30% | 74% |

The motion is harmonic, so the peaks are symmetric. These values have no error bar of their own. With the force constants interpolated between the supercell's own wave vectors, S74 has imaginary modes down to 0.19i THz, which are left out of any sum that meets them. At q = (−1/10, −1/10, 1/10) in the conventional cell's reciprocal axes, interpolation gives 0.19i THz, and a supercell that holds that wave vector gives 0.22 THz. So that mode is an artefact of the interpolation. The potential has no spins, so magnetic order, its heat capacity and its coupling to the lattice are left out. In S74 63% of the rms force at 600 K isn't harmonic, so its values at that temperature and above are rough. For Na in S74 64% of the rms force isn't harmonic at 300 K, so that element's motion is rough from there. No separate long-range electric term is added to the phonons, so the splitting of longitudinal from transverse optical modes is missing at Γ and rough near it. The Pb–F shell has no clear end, as the next distance after 2.945 Å is 3.061 Å.
